# Simulated properties of Be6Si2SeCl24, polymorph S10

The nominal charges in Be6Si2SeCl24 are Be +2, Si +4, Se +4 and Cl -1. A structure search gave the polymorphs and their orderings their names. “The learned potential” is the interatomic potential of that search. Our DFT code, like VASP, is a plane-wave DFT code. These logs supplement a report on the compound, whose other calculations supply the inputs that aren't derived here.

S10, an ordered state, as relaxed in r²SCAN+rVV10 with no U, in fractional coordinates:
P1; a 6.139, b 9.642, c 14.151, α 76.5, β 85.8, γ 82.4
Be 0.445 0.500 0.885
Be 0.279 0.494 0.720
Be 0.113 0.491 0.552
Be 0.955 0.492 0.385
Be 0.791 0.499 0.217
Be 0.617 0.504 0.050
Si 0.918 0.002 0.040
Si 0.452 0.991 0.370
Se 0.468 0.031 0.678
Cl 0.574 0.659 0.927
Cl 0.484 0.345 0.010
Cl 0.129 0.541 0.843
Cl 0.594 0.448 0.762
Cl 0.165 0.915 0.751
Cl 0.994 0.055 0.163
Cl 0.666 0.832 0.668
Cl 0.975 0.164 0.925
Cl 0.227 0.651 0.598
Cl 0.154 0.333 0.677
Cl 0.801 0.543 0.507
Cl 0.267 0.439 0.432
Cl 0.358 0.820 0.330
Cl 0.730 0.175 0.589
Cl 0.248 0.033 0.482
Cl 0.566 0.056 0.815
Cl 0.915 0.655 0.264
Cl 0.837 0.336 0.336
Cl 0.475 0.554 0.175
Cl 0.933 0.452 0.092
Cl 0.598 0.965 0.054
Cl 0.422 0.166 0.259
Cl 0.103 0.821 0.021
Cl 0.766 0.945 0.410
Be has 4 Cl at 2.03–2.05 Å; Si has 4 Cl at 2.01–2.04 Å; Se has 4 Cl at 2.15–2.36 Å.
By those neighbours, the Be polyhedra share edges with one another and form chains; no two Si share an anion; no two Se share an anion. All the bonds between cations and anions together form isolated groups and chains.

A calculation below may use another cell or other axes, or relax the structure again.

## Charges and bonding of Be6Si2SeCl24 in polymorph S10

It is one ordered structure, in space group P1.

Bader's analysis divides space at the surfaces across which the electron density has no gradient, so that each nucleus has a basin. The basins were found in the density of all electrons, rebuilt from the projector-augmented waves, with the weights of Yu and Trinkle in critic2. The smooth valence density was then added up in them, since a grid can't resolve the cusps at the nuclei.

The cell has 33 atoms, and these vectors in Å, which fix the axes x, y and z and all fractional coordinates: a₁ = (6.1394, 0.0139, 0.0095); a₂ = (1.2508, 9.5609, 0.0033); a₃ = (1.0174, 3.1839, 13.7501). The density is that of r²SCAN+rVV10 in VASP at 600 eV, on a 3×2×2 mesh of k-points, and is tabulated on a grid of 90×144×216 points.

```
       N       E                     dE             d eps       ncg     rms          rms(c)
DAV:   1    -0.242244228512E+03   -0.24224E+03   -0.58312E+00  2264   0.897E+00    0.483E+00
DAV:   2    -0.242212745140E+03    0.31483E-01   -0.17358E-01  2408   0.132E+00    0.297E+00
DAV:   3    -0.242208928191E+03    0.38169E-02   -0.90438E-02  2352   0.861E-01    0.471E-01
DAV:   4    -0.242208697323E+03    0.23087E-03   -0.13624E-02  2472   0.378E-01    0.262E-01
DAV:   5    -0.242208350898E+03    0.34643E-03   -0.28121E-03  2416   0.138E-01    0.170E-01
DAV:   6    -0.242208289442E+03    0.61456E-04   -0.39041E-04  2488   0.615E-02    0.674E-02
DAV:   7    -0.242208213959E+03    0.75483E-04   -0.18442E-04  2744   0.587E-02    0.277E-02
DAV:   8    -0.242208215313E+03   -0.13543E-05   -0.14271E-04  2432   0.318E-02    0.254E-02
DAV:   9    -0.242208210041E+03    0.52718E-05   -0.12417E-05  1600   0.132E-02
   1 F= -.24220821E+03 E0= -.24220821E+03  d E =-.338866E-11
```

This is critic2's table, with the atoms in order of atomic number. Volumes are in bohr³, each of 0.14818 Å³. The last column has the valence electrons in each basin, and the columns cp, ncp and mult, which label the sites, aren't used. Nor are Pop and Lap, the sums of the whole density and its Laplacian, which the cusps spoil.

```
* Integrated atomic properties
# Integrable properties 1 to 4
# Id   cp   ncp   Name  Z   mult     Volume            Pop             Lap          electrons
  1    1    1      Be   4   --   1.28939952E+01  2.29519290E+00  3.47709109E-02  2.99484606E-01
  2    2    2      Be   4   --   1.28528939E+01  2.28853271E+00  1.07063054E-01  2.99205910E-01
  3    3    3      Be   4   --   1.28251925E+01  2.28916741E+00  7.28093772E-02  2.99399373E-01
  4    4    4      Be   4   --   1.28093421E+01  2.29749992E+00 -1.37837383E-01  2.99386556E-01
  5    5    5      Be   4   --   1.28179085E+01  2.29263564E+00 -5.83869125E-02  2.99634824E-01
  6    6    6      Be   4   --   1.28398610E+01  2.28679026E+00  5.32697078E-02  2.99573165E-01
  7    7    7      Si   14  --   3.10448244E+01  1.08997585E+01 -5.92499651E-02  1.09388301E+00
  8    8    8      Si   14  --   3.15579669E+01  1.09209767E+01 -1.09240409E-01  1.09586180E+00
  9    9    9      Cl   17  --   2.15221368E+02  1.78304144E+01 -3.28471855E-01  7.84732151E+00
  10   10   10     Cl   17  --   2.15115772E+02  1.75533231E+01 -3.70001832E-01  7.85086913E+00
  11   11   11     Cl   17  --   2.17058426E+02  1.79360181E+01  1.72096073E-02  7.84829366E+00
  12   12   12     Cl   17  --   2.15621188E+02  1.72901164E+01  2.86117405E-01  7.84920561E+00
  13   13   13     Cl   17  --   2.18833490E+02  1.83051152E+01  6.47732609E-02  7.42874529E+00
  14   14   14     Cl   17  --   2.22177582E+02  1.76167006E+01  5.88230651E-01  7.73033235E+00
  15   15   15     Cl   17  --   2.04418867E+02  1.82657483E+01  9.96580763E-02  7.24149007E+00
  16   16   16     Cl   17  --   2.23733766E+02  1.75151795E+01 -3.83741766E-02  7.72178043E+00
  17   17   17     Cl   17  --   2.17720148E+02  1.75996314E+01 -1.35234312E-01  7.84982045E+00
  18   18   18     Cl   17  --   2.08415030E+02  1.86292496E+01  7.58191536E-02  7.83669346E+00
  19   19   19     Cl   17  --   2.16732019E+02  1.78249159E+01 -1.39492993E-01  7.84874394E+00
  20   20   20     Cl   17  --   2.19185309E+02  1.83266982E+01 -6.48008570E-01  7.85011054E+00
  21   21   21     Cl   17  --   2.25455865E+02  1.76922005E+01  1.69963434E-01  7.72405719E+00
  22   22   22     Cl   17  --   2.20041370E+02  1.76572509E+01  3.76943461E-01  7.45029870E+00
  23   23   23     Cl   17  --   2.11556787E+02  1.76879418E+01 -2.49677002E-01  7.71141217E+00
  24   24   24     Cl   17  --   2.02967238E+02  1.91179426E+01  5.87179593E-01  7.24076882E+00
  25   25   25     Cl   17  --   2.12747995E+02  1.75864912E+01  1.19860658E-02  7.85194751E+00
  26   26   26     Cl   17  --   2.15440337E+02  1.73474571E+01  8.81837971E-02  7.85046163E+00
  27   27   27     Cl   17  --   2.16512392E+02  1.75594835E+01  2.37397795E-01  7.84965240E+00
  28   28   28     Cl   17  --   2.17105351E+02  1.96130184E+01 -5.42480864E-01  7.85083100E+00
  29   29   29     Cl   17  --   2.23485013E+02  1.78741008E+01 -1.19120710E+00  7.72444977E+00
  30   30   30     Cl   17  --   2.19701795E+02  2.07040567E+01  7.62092266E-01  7.72098703E+00
  31   31   31     Cl   17  --   2.21148965E+02  1.73728715E+01  7.96117104E-02  7.72236124E+00
  32   32   32     Cl   17  --   2.18280095E+02  1.78354462E+01  2.30419073E-01  7.72276387E+00
  33   33   33     Se   34  --   1.05897559E+02  3.12740065E+01  6.41649714E-02  4.69017240E+00
------------------------------------------------------------------------------------------------
  Sum                            5.44421571E+03  4.99585932E+02 -8.38350223E-12  1.93999999E+02
```

critic2 took 8.9 s, reading the grids included, with 16 threads (Intel(R) Xeon(R) Processor).

The basins hold 194.000 of the cell's 194 valence electrons, and fill 806.75 of its 806.75 Å³. An atom's charge is the valence count that the calculation gives it, less the electrons N in its basin. Its radius is that of a sphere of the basin's volume.

| Site | Atoms | Fractional position | Valence | N | Charge (e) | Volume (Å³) | Radius (Å) |
| --- | --- | --- | --- | --- | --- | --- | --- |
| Be1 | 1 | 0.445 0.500 0.885 | 2 | 0.299 | +1.700 | 1.91 | 0.77 |
| Be2 | 1 | 0.279 0.494 0.720 | 2 | 0.299 | +1.701 | 1.90 | 0.77 |
| Be3 | 1 | 0.113 0.491 0.552 | 2 | 0.299 | +1.701 | 1.90 | 0.77 |
| Be4 | 1 | 0.955 0.492 0.385 | 2 | 0.299 | +1.701 | 1.90 | 0.77 |
| Be5 | 1 | 0.791 0.499 0.217 | 2 | 0.300 | +1.700 | 1.90 | 0.77 |
| Be6 | 1 | 0.617 0.504 0.050 | 2 | 0.300 | +1.700 | 1.90 | 0.77 |
| Si1 | 1 | 0.918 0.002 0.040 | 4 | 1.094 | +2.906 | 4.60 | 1.03 |
| Si2 | 1 | 0.452 0.991 0.370 | 4 | 1.096 | +2.904 | 4.68 | 1.04 |
| Se | 1 | 0.468 0.031 0.678 | 6 | 4.690 | +1.310 | 15.69 | 1.55 |
| Cl1 | 1 | 0.574 0.659 0.927 | 7 | 7.847 | -0.847 | 31.89 | 1.97 |
| Cl2 | 1 | 0.484 0.345 0.010 | 7 | 7.851 | -0.851 | 31.88 | 1.97 |
| Cl3 | 1 | 0.129 0.541 0.843 | 7 | 7.848 | -0.848 | 32.16 | 1.97 |
| Cl4 | 1 | 0.594 0.448 0.762 | 7 | 7.849 | -0.849 | 31.95 | 1.97 |
| Cl5 | 1 | 0.165 0.915 0.751 | 7 | 7.429 | -0.429 | 32.43 | 1.98 |
| Cl6 | 1 | 0.994 0.055 0.163 | 7 | 7.730 | -0.730 | 32.92 | 1.99 |
| Cl7 | 1 | 0.666 0.832 0.668 | 7 | 7.242 | -0.242 | 30.29 | 1.93 |
| Cl8 | 1 | 0.975 0.164 0.925 | 7 | 7.722 | -0.722 | 33.15 | 1.99 |
| Cl9 | 1 | 0.228 0.651 0.598 | 7 | 7.850 | -0.850 | 32.26 | 1.97 |
| Cl10 | 1 | 0.154 0.333 0.677 | 7 | 7.837 | -0.837 | 30.88 | 1.95 |
| Cl11 | 1 | 0.801 0.543 0.507 | 7 | 7.849 | -0.849 | 32.12 | 1.97 |
| Cl12 | 1 | 0.267 0.439 0.432 | 7 | 7.850 | -0.850 | 32.48 | 1.98 |
| Cl13 | 1 | 0.358 0.820 0.330 | 7 | 7.724 | -0.724 | 33.41 | 2.00 |
| Cl14 | 1 | 0.730 0.175 0.589 | 7 | 7.450 | -0.450 | 32.61 | 1.98 |
| Cl15 | 1 | 0.248 0.033 0.482 | 7 | 7.711 | -0.711 | 31.35 | 1.96 |
| Cl16 | 1 | 0.566 0.056 0.815 | 7 | 7.241 | -0.241 | 30.08 | 1.93 |
| Cl17 | 1 | 0.915 0.655 0.264 | 7 | 7.852 | -0.852 | 31.53 | 1.96 |
| Cl18 | 1 | 0.837 0.336 0.336 | 7 | 7.851 | -0.851 | 31.92 | 1.97 |
| Cl19 | 1 | 0.475 0.554 0.175 | 7 | 7.850 | -0.850 | 32.08 | 1.97 |
| Cl20 | 1 | 0.933 0.452 0.092 | 7 | 7.851 | -0.851 | 32.17 | 1.97 |
| Cl21 | 1 | 0.598 0.965 0.054 | 7 | 7.724 | -0.724 | 33.12 | 1.99 |
| Cl22 | 1 | 0.422 0.166 0.259 | 7 | 7.721 | -0.721 | 32.56 | 1.98 |
| Cl23 | 1 | 0.103 0.821 0.021 | 7 | 7.722 | -0.722 | 32.77 | 1.99 |
| Cl24 | 1 | 0.766 0.945 0.410 | 7 | 7.723 | -0.723 | 32.35 | 1.98 |

For an error bar the charges were found again in r²SCAN with lighter settings: 500 eV, a 2×2×1 mesh, a grid of 80×120×180 points and no rVV10.

```
* Integrated atomic properties
# Integrable properties 1 to 4
# Id   cp   ncp   Name  Z   mult     Volume            Pop             Lap          electrons
  1    1    1      Be   4   --   1.30230270E+01  2.29081039E+00 -3.77651882E-02  3.02871499E-01
  2    2    2      Be   4   --   1.29849155E+01  2.28756293E+00  7.49989374E-03  3.02687924E-01
  3    3    3      Be   4   --   1.29421794E+01  2.29393619E+00 -2.68530420E-02  3.02730633E-01
  4    4    4      Be   4   --   1.29282866E+01  2.29128183E+00  1.92617809E-01  3.02763744E-01
  5    5    5      Be   4   --   1.29384512E+01  2.29971356E+00  6.80447908E-02  3.03027801E-01
  6    6    6      Be   4   --   1.29644005E+01  2.28899844E+00 -4.74938639E-02  3.02941802E-01
  7    7    7      Si   14  --   3.13660530E+01  1.07540379E+01 -3.54552845E-01  1.10438306E+00
  8    8    8      Si   14  --   3.19279720E+01  1.09858297E+01 -6.71407383E-01  1.10704657E+00
  9    9    9      Cl   17  --   2.14911128E+02  1.97731296E+01  2.59026631E-01  7.84522436E+00
  10   10   10     Cl   17  --   2.14893144E+02  1.73171486E+01 -1.56114770E-01  7.84878007E+00
  11   11   11     Cl   17  --   2.17256540E+02  1.78706880E+01 -5.83217454E-02  7.84796626E+00
  12   12   12     Cl   17  --   2.15747187E+02  1.74795445E+01 -2.51057604E-01  7.84874942E+00
  13   13   13     Cl   17  --   2.19035690E+02  1.90712361E+01  1.20490538E-01  7.42942564E+00
  14   14   14     Cl   17  --   2.21958278E+02  1.70258006E+01  2.90630300E-01  7.72722088E+00
  15   15   15     Cl   17  --   2.04346076E+02  1.75355386E+01 -3.38190005E-01  7.24127404E+00
  16   16   16     Cl   17  --   2.23503593E+02  1.71932314E+01  4.08372331E-01  7.71805613E+00
  17   17   17     Cl   17  --   2.17423892E+02  1.76288219E+01  1.24162701E-01  7.84754885E+00
  18   18   18     Cl   17  --   2.08203037E+02  1.83097731E+01 -2.88029440E-01  7.83468485E+00
  19   19   19     Cl   17  --   2.16897011E+02  1.88981573E+01  1.09077550E-01  7.84842273E+00
  20   20   20     Cl   17  --   2.19344740E+02  1.71654831E+01  2.72004025E-01  7.84951193E+00
  21   21   21     Cl   17  --   2.25215490E+02  1.69174236E+01  3.55705440E-01  7.72058328E+00
  22   22   22     Cl   17  --   2.19982144E+02  1.76415233E+01  2.09356733E-02  7.45026030E+00
  23   23   23     Cl   17  --   2.11472982E+02  1.96101311E+01 -5.52129909E-01  7.70817185E+00
  24   24   24     Cl   17  --   2.02807965E+02  1.69624126E+01  3.40653310E-02  7.24018976E+00
  25   25   25     Cl   17  --   2.12464598E+02  1.71574475E+01 -3.09518376E-01  7.84974961E+00
  26   26   26     Cl   17  --   2.15177814E+02  1.73907926E+01  1.25396636E-01  7.84826192E+00
  27   27   27     Cl   17  --   2.16639926E+02  1.72868444E+01 -9.27824174E-02  7.84927218E+00
  28   28   28     Cl   17  --   2.17278289E+02  1.72192802E+01  1.49394045E-01  7.85052822E+00
  29   29   29     Cl   17  --   2.23776317E+02  1.76136439E+01  5.72156199E-01  7.72271929E+00
  30   30   30     Cl   17  --   2.19399569E+02  1.75063721E+01  1.50309860E-01  7.71653556E+00
  31   31   31     Cl   17  --   2.21046082E+02  1.71802767E+01 -2.47284695E-02  7.71940331E+00
  32   32   32     Cl   17  --   2.18461620E+02  1.74356404E+01  2.46598398E-02  7.72004158E+00
  33   33   33     Se   34  --   1.05897314E+02  3.14836370E+01 -7.56045339E-02  4.68896593E+00
------------------------------------------------------------------------------------------------
  Sum                            5.44421571E+03  4.92166149E+02  1.03171638E-12  1.94000001E+02
```

critic2 took 8.6 s, reading the grids included, with 16 threads (Intel(R) Xeon(R) Processor).

Then they were found with those settings in the hybrid HSE06.

```
       N       E                     dE             d eps       ncg     rms          rms(c)
DAV:   1    -0.144342929456E+03   -0.14434E+03   -0.28181E+00   832   0.831E+00    0.337E+00
DAV:   2    -0.144367020474E+03   -0.24091E-01   -0.16543E-01   892   0.137E+00    0.333E+00
DAV:   3    -0.144361627742E+03    0.53927E-02   -0.10707E-02   964   0.369E-01    0.263E+00
DAV:   4    -0.144359003483E+03    0.26243E-02   -0.49405E-03   828   0.196E-01    0.201E+00
DAV:   5    -0.144357965503E+03    0.10380E-02   -0.18049E-03   664   0.121E-01    0.153E+00
DAV:   6    -0.144357486523E+03    0.47898E-03   -0.73719E-04   464   0.818E-02    0.115E+00
DAV:   7    -0.144357272965E+03    0.21356E-03   -0.41688E-04   464   0.649E-02    0.871E-01
DAV:   8    -0.144357182115E+03    0.90849E-04   -0.22405E-04   464   0.522E-02    0.657E-01
DAV:   9    -0.144357145431E+03    0.36685E-04   -0.13824E-04   464   0.420E-02    0.494E-01
DAV:  10    -0.144357132286E+03    0.13145E-04   -0.80704E-05   460   0.339E-02    0.372E-01
DAV:  11    -0.144357128900E+03    0.33856E-05   -0.50432E-05   440   0.274E-02    0.279E-01
DAV:  12    -0.144357128967E+03   -0.67492E-07   -0.30092E-05   440   0.219E-02    0.209E-01
DAV:  13    -0.144357129901E+03   -0.93360E-06   -0.18918E-05   440   0.179E-02    0.157E-01
DAV:  14    -0.144357130741E+03   -0.83991E-06   -0.11658E-05   440   0.142E-02
   1 F= -.14435713E+03 E0= -.14435713E+03  d E =-.405971E-13
```

```
* Integrated atomic properties
# Integrable properties 1 to 4
# Id   cp   ncp   Name  Z   mult     Volume            Pop             Lap          electrons
  1    1    1      Be   4   --   1.34946543E+01  2.30734283E+00 -4.73187288E-02  3.18955624E-01
  2    2    2      Be   4   --   1.34527304E+01  2.30403428E+00 -5.36274402E-03  3.18715265E-01
  3    3    3      Be   4   --   1.34063026E+01  2.31036967E+00 -2.97634230E-02  3.18718582E-01
  4    4    4      Be   4   --   1.33928076E+01  2.30774682E+00  2.04499999E-01  3.18778507E-01
  5    5    5      Be   4   --   1.34039351E+01  2.31619036E+00  8.14604180E-02  3.19041075E-01
  6    6    6      Be   4   --   1.34327760E+01  2.30554343E+00 -4.95458787E-02  3.19031932E-01
  7    7    7      Si   14  --   3.18555776E+01  1.07759835E+01 -3.47873144E-01  1.12605573E+00
  8    8    8      Si   14  --   3.24258634E+01  1.10076269E+01 -7.01663177E-01  1.12859095E+00
  9    9    9      Cl   17  --   2.14570356E+02  1.97650722E+01  1.93651593E-01  7.83622195E+00
  10   10   10     Cl   17  --   2.14575118E+02  1.73090531E+01 -1.60391060E-01  7.83989127E+00
  11   11   11     Cl   17  --   2.16907697E+02  1.78630922E+01 -7.39480304E-02  7.83925695E+00
  12   12   12     Cl   17  --   2.15461317E+02  1.74718341E+01 -2.23602112E-01  7.84006076E+00
  13   13   13     Cl   17  --   2.19499482E+02  1.90884601E+01  9.12602123E-02  7.44753702E+00
  14   14   14     Cl   17  --   2.21864489E+02  1.70199067E+01  2.71030746E-01  7.72244792E+00
  15   15   15     Cl   17  --   2.04292582E+02  1.75344153E+01 -3.15657835E-01  7.24202717E+00
  16   16   16     Cl   17  --   2.23554986E+02  1.71883978E+01  4.09431643E-01  7.71396573E+00
  17   17   17     Cl   17  --   2.17133819E+02  1.76212292E+01  1.24456829E-01  7.83944171E+00
  18   18   18     Cl   17  --   2.07906932E+02  1.83043342E+01 -2.80394931E-01  7.82874023E+00
  19   19   19     Cl   17  --   2.16634710E+02  1.88905344E+01  1.07501661E-01  7.83988658E+00
  20   20   20     Cl   17  --   2.19075871E+02  1.71574120E+01  2.87248586E-01  7.84052568E+00
  21   21   21     Cl   17  --   2.25242032E+02  1.69123456E+01  3.54295256E-01  7.71652145E+00
  22   22   22     Cl   17  --   2.20519647E+02  1.76591069E+01  1.38339086E-02  7.46849654E+00
  23   23   23     Cl   17  --   2.11468409E+02  1.96074539E+01 -5.59296589E-01  7.70687246E+00
  24   24   24     Cl   17  --   2.02719798E+02  1.69613421E+01 -8.51102223E-03  7.24121599E+00
  25   25   25     Cl   17  --   2.12085472E+02  1.71490899E+01 -3.13527111E-01  7.84063145E+00
  26   26   26     Cl   17  --   2.14819312E+02  1.73825258E+01  1.22438056E-01  7.83931955E+00
  27   27   27     Cl   17  --   2.16319498E+02  1.72790127E+01 -9.18646055E-02  7.84026250E+00
  28   28   28     Cl   17  --   2.16952588E+02  1.72112719E+01  1.51894771E-01  7.84133216E+00
  29   29   29     Cl   17  --   2.23826698E+02  1.76091439E+01  6.15237399E-01  7.71920738E+00
  30   30   30     Cl   17  --   2.19389449E+02  1.75010328E+01  1.66875047E-01  7.71215568E+00
  31   31   31     Cl   17  --   2.21001160E+02  1.71750040E+01 -1.94153100E-02  7.71457853E+00
  32   32   32     Cl   17  --   2.18374217E+02  1.74297889E+01  5.34347268E-02  7.71562949E+00
  33   33   33     Se   34  --   1.05155422E+02  3.14404290E+01 -2.04151518E-02  4.64588715E+00
------------------------------------------------------------------------------------------------
  Sum                            5.44421571E+03  4.92166126E+02 -2.52850171E-12  1.94000001E+02
```

The error bar is the root of the sum of the squares of the two changes in each element's mean. It covers the settings and the choice between these two functionals, and not the choice of how to divide space.

| Element | First run (e) | Lighter settings (e) | HSE06 (e) | ± |
| --- | --- | --- | --- | --- |
| Be | +1.701 | +1.697 | +1.681 | 0.016 |
| Si | +2.905 | +2.894 | +2.873 | 0.024 |
| Se | +1.310 | +1.311 | +1.354 | 0.043 |
| Cl | -0.722 | -0.720 | -0.716 | 0.004 |

Hirshfeld's rule divides space otherwise. It shares the density at each point among the atoms in proportion to their free, neutral densities, and usually gives smaller charges. Here it was applied to the smooth valence density of the first run.

```
* Integrated atomic properties
# Integrable properties 1 to 4
# Id   cp   ncp   Name  Z   mult     Volume            Pop             Lap          electrons
  1    1    1      Be   4   --   1.03164280E+02  3.86530687E+00  2.50803552E+00  1.87441921E+00
  2    2    2      Be   4   --   1.03011940E+02  3.85989592E+00  2.51489546E+00  1.87536284E+00
  3    3    3      Be   4   --   1.03897877E+02  3.86028176E+00  2.51948580E+00  1.87532715E+00
  4    4    4      Be   4   --   1.02738833E+02  3.86873494E+00  2.50593184E+00  1.87544528E+00
  5    5    5      Be   4   --   1.03665139E+02  3.86458267E+00  2.51592720E+00  1.87645473E+00
  6    6    6      Be   4   --   1.02372176E+02  3.85799863E+00  2.51932878E+00  1.87563954E+00
  7    7    7      Si   14  --   1.60380788E+02  1.35088390E+01  3.38651671E+00  3.71343514E+00
  8    8    8      Si   14  --   1.60989606E+02  1.35213147E+01  3.42255801E+00  3.70642546E+00
  9    9    9      Cl   17  --   1.74040049E+02  1.70513645E+01 -1.21843519E+00  7.06575023E+00
  10   10   10     Cl   17  --   1.71946443E+02  1.67734759E+01 -1.24159991E+00  7.06863090E+00
  11   11   11     Cl   17  --   1.73414772E+02  1.71534089E+01 -1.24174366E+00  7.06317311E+00
  12   12   12     Cl   17  --   1.71843271E+02  1.65088382E+01 -1.22717091E+00  7.06548928E+00
  13   13   13     Cl   17  --   1.99419182E+02  1.80876124E+01 -4.32639497E-01  7.20628369E+00
  14   14   14     Cl   17  --   1.88471320E+02  1.69599616E+01 -8.49865684E-01  7.07085949E+00
  15   15   15     Cl   17  --   1.92314225E+02  1.80408633E+01 -3.79558359E-01  7.00737116E+00
  16   16   16     Cl   17  --   1.91917198E+02  1.68666093E+01 -8.40576367E-01  7.07065446E+00
  17   17   17     Cl   17  --   1.74370259E+02  1.68190483E+01 -1.22110042E+00  7.06671461E+00
  18   18   18     Cl   17  --   1.66114986E+02  1.78557092E+01 -1.28247037E+00  7.06085817E+00
  19   19   19     Cl   17  --   1.73276916E+02  1.70429912E+01 -1.24008793E+00  7.06436838E+00
  20   20   20     Cl   17  --   1.74701893E+02  1.75416862E+01 -1.25273455E+00  7.06264669E+00
  21   21   21     Cl   17  --   1.90449256E+02  1.70349837E+01 -8.56974929E-01  7.06420467E+00
  22   22   22     Cl   17  --   1.96220236E+02  1.74301052E+01 -4.68210844E-01  7.21853009E+00
  23   23   23     Cl   17  --   1.80241744E+02  1.70364927E+01 -8.90889043E-01  7.05737688E+00
  24   24   24     Cl   17  --   1.89675156E+02  1.88955307E+01 -3.69141423E-01  7.00874900E+00
  25   25   25     Cl   17  --   1.69565320E+02  1.68047315E+01 -1.24261341E+00  7.06779178E+00
  26   26   26     Cl   17  --   1.72411196E+02  1.65645337E+01 -1.21832758E+00  7.06502138E+00
  27   27   27     Cl   17  --   1.72134392E+02  1.67800995E+01 -1.23901422E+00  7.06788051E+00
  28   28   28     Cl   17  --   1.72261157E+02  1.88289291E+01 -1.27675920E+00  7.06425438E+00
  29   29   29     Cl   17  --   1.90437779E+02  1.72214281E+01 -8.63543453E-01  7.06923525E+00
  30   30   30     Cl   17  --   1.86561733E+02  2.00470973E+01 -9.05946252E-01  7.06146122E+00
  31   31   31     Cl   17  --   1.88154701E+02  1.67190218E+01 -8.44988334E-01  7.06585548E+00
  32   32   32     Cl   17  --   1.87317568E+02  1.71807264E+01 -8.31853546E-01  7.06528456E+00
  33   33   33     Se   34  --   1.56734323E+02  3.21337292E+01  1.54356576E+00  5.57904469E+00
------------------------------------------------------------------------------------------------
  Sum                            5.44421571E+03  4.99585932E+02 -1.33868472E-10  1.93999999E+02
```

critic2 took 13.5 s, reading the grids included, with 16 threads (Intel(R) Xeon(R) Processor).

| Element | Valence | Mean N | Hirshfeld charge (e) | Bader charge (e) |
| --- | --- | --- | --- | --- |
| Be | 2 | 1.875 | +0.125 | +1.701 |
| Si | 4 | 3.710 | +0.290 | +2.905 |
| Se | 6 | 5.579 | +0.421 | +1.310 |
| Cl | 7 | 7.073 | -0.073 | -0.722 |

The nominal charges are oxidation states that were assumed with the composition, and not calculated, so they need not be this structure's. Against them the mean Bader charges are Be +1.70 for +2 (85%), Si +2.91 for +4 (73%), Se +1.31 for +4 (33%) and Cl -0.72 for -1 (72%).

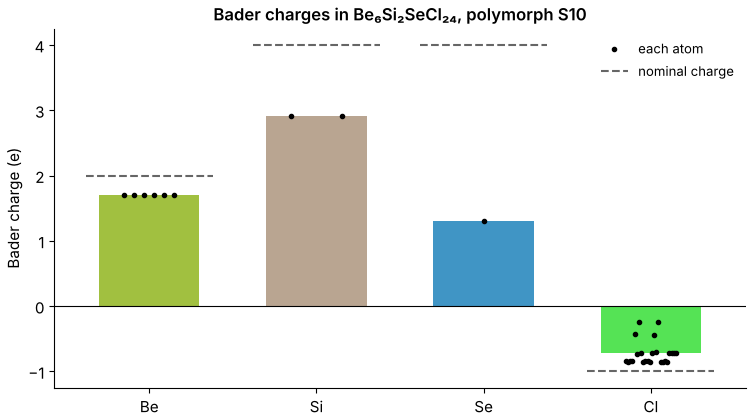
The Bader charge of each atom (dots) and each element's mean (bars), with the assumed nominal charges (dashed).

Neighbours are pairs with no third atom in the sphere that they span, and within 1.2 times either atom's nearest distance, with each distance scaled by the two covalent radii. A contact with under a fifth of the density of the densest one between the same elements is left out, as is one whose line dips twice. Along each pair's straight line the density of all electrons was interpolated, and its least value found. That lies close to the bond critical point of an unbent bond. It is low where closed shells touch, and higher where electrons are shared. Its place divides the distance into two radii.

| Pair | Distance (Å) | In the cell | Least density (e/Å³) | First radius (Å) | Second radius (Å) |
| --- | --- | --- | --- | --- | --- |
| Si2–Cl24 | 2.011 | 1 | 0.785 | 0.74 | 1.27 |
| Si1–Cl23 | 2.015 | 1 | 0.779 | 0.75 | 1.27 |
| Si1–Cl6 | 2.016 | 1 | 0.777 | 0.75 | 1.27 |
| Si2–Cl22 | 2.019 | 1 | 0.774 | 0.75 | 1.27 |
| Si2–Cl13 | 2.020 | 1 | 0.772 | 0.75 | 1.27 |
| Si1–Cl8 | 2.022 | 1 | 0.769 | 0.75 | 1.27 |
| Si1–Cl21 | 2.028 | 1 | 0.760 | 0.75 | 1.28 |
| Si2–Cl15 | 2.038 | 1 | 0.746 | 0.75 | 1.28 |
| Se–Cl16 | 2.151 | 1 | 0.902 | 1.03 | 1.12 |
| Se–Cl7 | 2.162 | 1 | 0.882 | 1.04 | 1.12 |
| Se–Cl5 | 2.343 | 1 | 0.618 | 1.12 | 1.22 |
| Se–Cl14 | 2.362 | 1 | 0.594 | 1.13 | 1.23 |
| Be2–Cl3 | 2.026 | 1 | 0.376 | 0.61 | 1.42 |
| Be3–Cl12 | 2.026 | 1 | 0.376 | 0.61 | 1.42 |
| Be4–Cl18 | 2.026 | 1 | 0.376 | 0.61 | 1.42 |
| Be3–Cl9 | 2.027 | 1 | 0.375 | 0.61 | 1.42 |
| Be2–Cl9 | 2.028 | 1 | 0.373 | 0.61 | 1.42 |
| Be2–Cl4 | 2.029 | 1 | 0.372 | 0.61 | 1.42 |
| Be3–Cl11 | 2.029 | 1 | 0.373 | 0.61 | 1.42 |
| Be5–Cl18 | 2.029 | 1 | 0.374 | 0.61 | 1.42 |
| Be6–Cl1 | 2.029 | 1 | 0.374 | 0.61 | 1.42 |
| Be5–Cl20 | 2.030 | 1 | 0.371 | 0.61 | 1.42 |
| Be1–Cl1 | 2.032 | 1 | 0.371 | 0.61 | 1.42 |
| Be5–Cl17 | 2.033 | 1 | 0.368 | 0.61 | 1.42 |
| Be6–Cl20 | 2.033 | 1 | 0.369 | 0.61 | 1.42 |
| Be1–Cl3 | 2.034 | 1 | 0.367 | 0.61 | 1.42 |
| Be1–Cl2 | 2.034 | 1 | 0.367 | 0.61 | 1.42 |
| Be4–Cl11 | 2.035 | 1 | 0.366 | 0.61 | 1.42 |
| Be4–Cl17 | 2.035 | 1 | 0.366 | 0.61 | 1.42 |
| Be6–Cl19 | 2.036 | 1 | 0.365 | 0.61 | 1.43 |
| Be4–Cl12 | 2.037 | 1 | 0.365 | 0.61 | 1.43 |
| Be6–Cl2 | 2.037 | 1 | 0.364 | 0.61 | 1.43 |
| Be5–Cl19 | 2.038 | 1 | 0.364 | 0.61 | 1.43 |
| Be1–Cl4 | 2.039 | 1 | 0.364 | 0.61 | 1.43 |
| Be3–Cl10 | 2.052 | 1 | 0.349 | 0.62 | 1.44 |
| Be2–Cl10 | 2.053 | 1 | 0.350 | 0.62 | 1.44 |

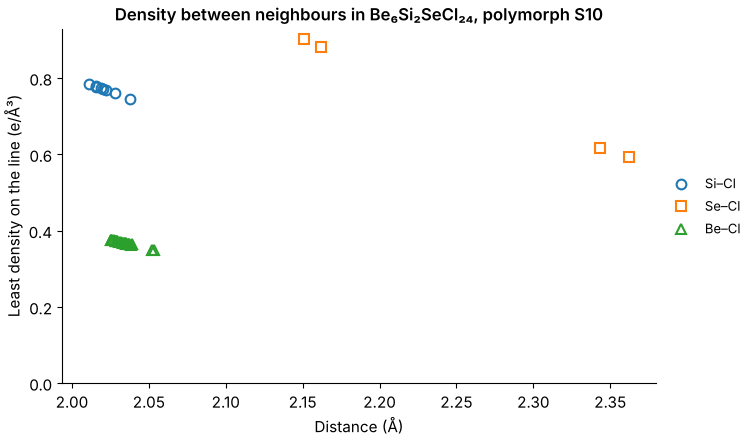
The least electron density on the straight line between each pair of neighbours, against their distance.

This is the density in e/Å³ along the densest contact of each pair of elements, against the share of the way from the first atom to the second.

| Share | Si–Cl, 2.01 Å | Se–Cl, 2.15 Å | Be–Cl, 2.03 Å |
| --- | --- | --- | --- |
| 0.15 | 18.9 | 39.7 | 3.23 |
| 0.20 | 5.94 | 11.8 | 0.993 |
| 0.25 | 2.03 | 3.86 | 0.466 |
| 0.30 | 1 | 1.8 | 0.376 |
| 0.35 | 0.793 | 1.21 | 0.409 |
| 0.40 | 0.807 | 0.996 | 0.487 |
| 0.45 | 0.89 | 0.913 | 0.601 |
| 0.50 | 1.02 | 0.91 | 0.759 |
| 0.55 | 1.19 | 0.984 | 0.973 |
| 0.60 | 1.42 | 1.14 | 1.25 |
| 0.65 | 1.68 | 1.37 | 1.58 |
| 0.70 | 1.95 | 1.64 | 1.91 |
| 0.75 | 2.29 | 1.95 | 2.28 |
| 0.80 | 4.01 | 3.04 | 3.9 |
| 0.85 | 14.9 | 10.8 | 14.3 |

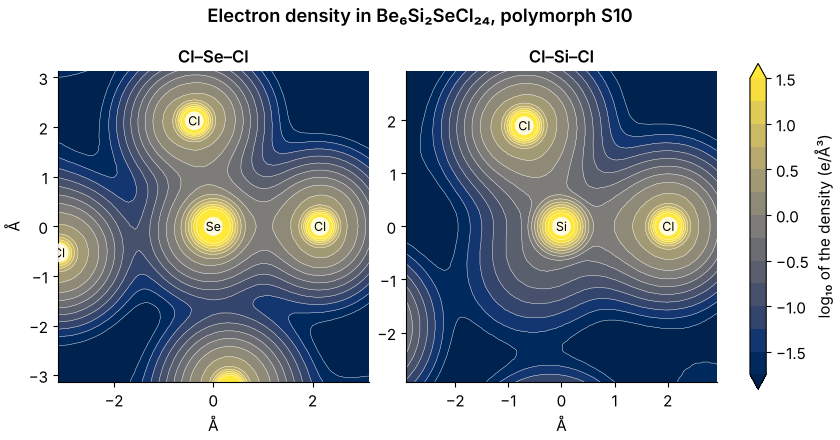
The density of all electrons in planes through Cl–Se–Cl and Cl–Si–Cl, with contours a quarter of a decade apart. Atoms within 0.35 Å of a plane are labelled.

The electron localisation function, ELF, is near 1 where electrons pair, 0.5 in a uniform gas, and near 0 between closed shells. It was found from the smooth valence orbitals on a grid of 40×60×90 points, so it is only qualitative near a nucleus, and means nothing inside the cores. These are its values along the same lines.

| Share | Si–Cl | Se–Cl | Be–Cl |
| --- | --- | --- | --- |
| 0.25 | 0.60 | 0.76 | 0.41 |
| 0.30 | 0.76 | 0.79 | 0.65 |
| 0.35 | 0.83 | 0.81 | 0.79 |
| 0.40 | 0.86 | 0.80 | 0.85 |
| 0.45 | 0.87 | 0.78 | 0.87 |
| 0.50 | 0.87 | 0.77 | 0.88 |
| 0.55 | 0.87 | 0.77 | 0.89 |
| 0.60 | 0.85 | 0.78 | 0.88 |
| 0.65 | 0.83 | 0.77 | 0.87 |
| 0.70 | 0.77 | 0.73 | 0.83 |
| 0.75 | 0.66 | 0.63 | 0.75 |

| Pair | Mean ELF where the density is least |
| --- | --- |
| Si–Cl | 0.85 |
| Se–Cl | 0.68 |
| Be–Cl | 0.64 |

Only the outer shell of Be and Si counts in this ELF, which raises it beside those elements even where a bond is ionic. A high value there doesn't show covalent bonding.

Its maxima above 0.6 that lie over 0.45 Å from every nucleus mark bonding pairs, lone pairs, or the closed outer shell of an anion or a cation. One this close to a heavy atom can lie inside its core. In a void with almost no density the function is unreliable. Those over 0.5 Å beyond the nearest atom's covalent radius aren't listed. This is the highest beside each site.

| Nearest site | ELF | Fractional position | Distance (Å) | Next nearest | Its distance (Å) |
| --- | --- | --- | --- | --- | --- |
| Se | 0.96 | 0.400 0.083 0.644 | 0.72 | Cl14 | 2.33 |
| Cl16 | 0.92 | 0.675 0.083 0.800 | 0.75 | Se | 2.40 |
| Cl7 | 0.92 | 0.775 0.850 0.644 | 0.74 | Se | 2.49 |
| Cl10 | 0.91 | 0.050 0.317 0.711 | 0.78 | Be2 | 2.39 |
| Cl4 | 0.91 | 0.650 0.367 0.767 | 0.81 | Be2 | 2.50 |
| Cl3 | 0.91 | 0.075 0.617 0.844 | 0.76 | Be1 | 2.44 |
| Cl9 | 0.91 | 0.325 0.683 0.567 | 0.77 | Be3 | 2.46 |
| Cl18 | 0.91 | 0.725 0.317 0.367 | 0.81 | Be4 | 2.41 |
| Cl19 | 0.91 | 0.425 0.633 0.167 | 0.77 | Be6 | 2.44 |
| Cl20 | 0.91 | 0.025 0.500 0.067 | 0.79 | Be5 | 2.47 |
| Cl11 | 0.91 | 0.725 0.483 0.533 | 0.79 | Be3 | 2.43 |
| Cl2 | 0.91 | 0.375 0.317 0.033 | 0.78 | Be1 | 2.46 |
| Cl1 | 0.91 | 0.675 0.683 0.900 | 0.74 | Be6 | 2.44 |
| Cl17 | 0.91 | 0.825 0.717 0.267 | 0.77 | Be5 | 2.40 |
| Cl12 | 0.91 | 0.325 0.367 0.433 | 0.73 | Be3 | 2.48 |
| Cl15 | 0.91 | 0.225 0.117 0.478 | 0.79 | Si2 | 2.42 |
| Cl8 | 0.91 | 0.900 0.233 0.933 | 0.79 | Si1 | 2.38 |
| Cl21 | 0.91 | 0.525 0.033 0.067 | 0.80 | Si1 | 2.40 |
| Cl22 | 0.91 | 0.300 0.183 0.244 | 0.78 | Si2 | 2.39 |
| Cl23 | 0.91 | 0.225 0.833 0.011 | 0.77 | Si1 | 2.40 |
| Cl13 | 0.91 | 0.400 0.817 0.278 | 0.77 | Si2 | 2.42 |
| Cl24 | 0.91 | 0.775 0.883 0.456 | 0.77 | Si2 | 2.39 |
| Cl6 | 0.91 | 0.950 0.000 0.211 | 0.82 | Si1 | 2.43 |
| Cl5 | 0.91 | 0.125 0.900 0.700 | 0.82 | Se | 2.56 |
| Cl14 | 0.90 | 0.650 0.233 0.556 | 0.79 | Se | 2.60 |
| Si2 | 0.88 | 0.350 0.017 0.422 | 0.99 | Cl15 | 1.05 |
| Si1 | 0.88 | 0.000 0.917 0.033 | 0.93 | Cl23 | 1.09 |

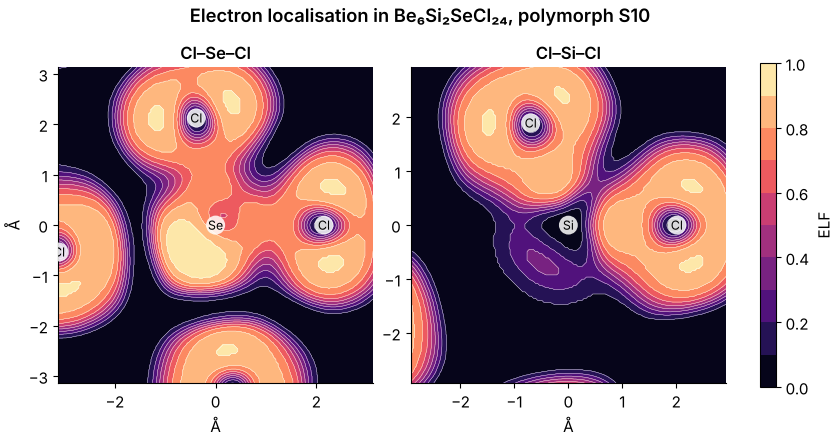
The electron localisation function of the valence electrons in planes through Cl–Se–Cl and Cl–Si–Cl. Atoms within 0.35 Å of a plane are labelled, and values inside their cores mean nothing. Any specks or ragged edges where the density is low are numerical noise.

VASP averages an electron's electrostatic energy in the smooth density over a small sphere round each nucleus. Between atoms of one element, a lower energy tends to bind the core electrons more tightly. It isn't a core level, which also feels exchange and correlation, and the true shape of the atom's own shells inside its sphere. So calculated core levels can split by more or less. These are VASP's values in eV, with the atoms in order of atomic number.

```
 average (electrostatic) potential at core
       1 -39.1216       2 -39.1600       3 -39.1505       4 -39.0978       5 -39.0899
       6 -39.1135       7 -92.1930       8 -92.3149       9-152.1344      10-152.1455
      11-152.1466      12-152.1882      13-151.2354      14-152.3146      15-152.9153
      16-152.3284      17-152.1830      18-152.3247      19-152.1381      20-152.1666
      21-152.4202      22-151.1718      23-152.5881      24-152.9186      25-152.1332
      26-152.1075      27-152.1602      28-152.1431      29-152.3901      30-152.4185
      31-152.2881      32-152.3933      33 -64.4253
```

| Site | Energy at the core (eV) | Below the element's mean (eV) | Madelung potential of the Bader charges (V) | Of the nominal charges (V) |
| --- | --- | --- | --- | --- |
| Be1 | -39.122 | 0.00 | -14.12 | -17.76 |
| Be2 | -39.160 | +0.04 | -13.89 | -16.82 |
| Be3 | -39.151 | +0.03 | -13.69 | -15.97 |
| Be4 | -39.098 | -0.02 | -13.69 | -16.17 |
| Be5 | -39.090 | -0.03 | -13.79 | -16.70 |
| Be6 | -39.114 | -0.01 | -14.04 | -17.49 |
| Si1 | -92.193 | -0.06 | -23.01 | -32.43 |
| Si2 | -92.315 | +0.06 | -22.71 | -30.59 |
| Se | -64.425 | 0.00 | -10.92 | -29.20 |
| Cl1 | -152.134 | -0.09 | +10.16 | +10.65 |
| Cl2 | -152.145 | -0.08 | +10.66 | +11.56 |
| Cl3 | -152.147 | -0.08 | +10.25 | +10.85 |
| Cl4 | -152.188 | -0.03 | +10.60 | +11.67 |
| Cl5 | -151.235 | -0.99 | +2.37 | +8.91 |
| Cl6 | -152.315 | +0.09 | +9.41 | +12.69 |
| Cl7 | -152.915 | +0.69 | +1.94 | +10.72 |
| Cl8 | -152.328 | +0.11 | +8.92 | +11.58 |
| Cl9 | -152.183 | -0.04 | +10.75 | +12.31 |
| Cl10 | -152.325 | +0.10 | +10.67 | +13.86 |
| Cl11 | -152.138 | -0.08 | +10.88 | +12.60 |
| Cl12 | -152.167 | -0.06 | +11.01 | +13.29 |
| Cl13 | -152.420 | +0.20 | +9.23 | +12.90 |
| Cl14 | -151.172 | -1.05 | +2.99 | +10.62 |
| Cl15 | -152.588 | +0.37 | +9.31 | +15.15 |
| Cl16 | -152.919 | +0.70 | +2.01 | +10.64 |
| Cl17 | -152.133 | -0.09 | +10.98 | +12.55 |
| Cl18 | -152.107 | -0.12 | +10.81 | +12.69 |
| Cl19 | -152.160 | -0.06 | +10.42 | +11.55 |
| Cl20 | -152.143 | -0.08 | +10.63 | +11.65 |
| Cl21 | -152.390 | +0.17 | +9.28 | +11.94 |
| Cl22 | -152.418 | +0.20 | +9.26 | +12.98 |
| Cl23 | -152.288 | +0.07 | +8.82 | +11.35 |
| Cl24 | -152.393 | +0.17 | +9.33 | +13.50 |

The Madelung potentials are Ewald sums over point charges at the other nuclei. A higher one binds electrons more tightly, but it leaves out the atom's own charge and the shapes of its neighbours, so it need not follow small shifts. Their energy, E = ½ Σ qV, is -6.87 eV per atom with the Bader charges and -13.01 with the nominal ones.

## Thermal conductivity of the lattice of polymorph S10

The phonons here are calculated in the learned interatomic potential that was used for the structure search.

Phonons carry heat in two ways. Each mode travels as a particle until it is scattered, which gives κ = Σ c·v·v·τ/V from its heat capacity c, group velocity v and lifetime τ. Where branches lie closer together than their widths, heat also passes between them like a wave. That second part, the coherence, comes from the terms of the Green–Kubo formula that join two different branches at one wave vector, each weighted by a Lorentzian of their difference in frequency with the sum of their widths. It is negligible in simple crystals, but its share grows with temperature, and it can dominate in large or soft cells. Both need the modes' widths, and so the cubic part of the energy.

### Polymorph S10

The structure (33 atoms in the primitive cell) is at rest in the potential, and its harmonic constants come from a supercell of 1881 atoms.

#### How anharmonic it is

Six supercells were drawn at each temperature from the harmonic phonons' own distribution of displacements, with zero-point motion and without modes under 0.3 THz. The measure is the rms of the force that the harmonic constants miss, over the rms of the whole force. The test's supercell is smaller than the phonons', and has harmonic constants of its own. Perturbation theory is taken here to be rough where that passes 0.4.

| T (K) | All atoms | Be | Si | Cl | Se |
| --- | --- | --- | --- | --- | --- |
| 100 | 0.220 | 0.227 | 0.168 | 0.236 | 0.208 |
| 300 | 0.399 | 0.273 | 0.292 | 0.463 | 0.418 |
| 600 | 0.574 | 0.375 | 0.425 | 0.637 | 0.537 |

#### Third-order force constants

Each atom of the primitive cell was moved by ±0.03 Å along each axis, together with each atom within 6.34 Å of it, in a supercell of 132 atoms. That took 55,188 supercells. From the force F on a third atom, Φ = −[F(+,+) − F(+,−) − F(−,+) + F(−,−)]/(4h²), where h is the step. The constants were kept for the 35,289 ordered sets of three atoms, the first in the primitive cell, that all lie within that range of one another. They should not depend on the order of the three, and averaging over the orders changed them by 0.32%. They should also sum to zero over any one atom, since moving the whole crystal costs nothing. The cut-off breaks that rule slightly, and restoring it changed them by 0.46%.

#### Widths

A mode decays into two others, or merges with one, at a rate given by the golden rule, and its width is that rate over 2π. The sum runs over a mesh of 160 wave vectors, of which 82 are distinct, with tetrahedra for the conservation of energy. Natural isotopes add a width that doesn't depend on temperature. Widths here are full widths in THz, and a lifetime is τ = 1/(2π × width). These are the optical modes at Γ. The rule fails for a mode that is wider than its frequency, and overstates the isotopes' width in a flat branch. No separate long-range electric term is added to the phonons, so the splitting of longitudinal from transverse optical modes is missing at Γ and rough near it.

| Mode | THz | Width at 100 K | 300 K | 600 K | From isotopes | Lifetime at 300 K (ps) |
| --- | --- | --- | --- | --- | --- | --- |
| 4 | 0.63 | 0.0458 | 0.1416 | 0.2840 | 0.0001 | 1.12 |
| 5 | 0.77 | 0.0368 | 0.1140 | 0.2286 | 0.0001 | 1.40 |
| 6 | 0.86 | 0.0285 | 0.0887 | 0.1780 | 0.0001 | 1.79 |
| 7 | 1.00 | 0.0270 | 0.0840 | 0.1687 | 0.0001 | 1.89 |
| 8 | 1.02 | 0.0248 | 0.0772 | 0.1550 | 0.0001 | 2.06 |
| 9 | 1.09 | 0.0296 | 0.0918 | 0.1843 | 0.0002 | 1.73 |
| 10 | 1.29 | 0.0318 | 0.0984 | 0.1974 | 0.0005 | 1.61 |
| 11 | 1.33 | 0.0386 | 0.1190 | 0.2387 | 0.0006 | 1.33 |
| 12 | 1.39 | 0.0471 | 0.1445 | 0.2896 | 0.0005 | 1.10 |
| 13 | 1.44 | 0.0443 | 0.1353 | 0.2711 | 0.0006 | 1.17 |
| 14 | 1.51 | 0.0369 | 0.1144 | 0.2296 | 0.0007 | 1.38 |
| 15 | 1.58 | 0.0472 | 0.1439 | 0.2883 | 0.0013 | 1.10 |
| 16 | 1.59 | 0.0509 | 0.1560 | 0.3128 | 0.0012 | 1.01 |
| 17 | 1.70 | 0.0458 | 0.1407 | 0.2821 | 0.0027 | 1.11 |
| 18 | 1.75 | 0.0561 | 0.1726 | 0.3463 | 0.0014 | 0.914 |
| 19 | 1.87 | 0.0587 | 0.1809 | 0.3629 | 0.0015 | 0.873 |
| 20 | 1.92 | 0.0587 | 0.1794 | 0.3596 | 0.0014 | 0.881 |
| 21 | 1.96 | 0.0667 | 0.2036 | 0.4081 | 0.0008 | 0.779 |
| 22 | 2.01 | 0.0705 | 0.2182 | 0.4381 | 0.0014 | 0.725 |
| 23 | 2.07 | 0.0670 | 0.2082 | 0.4180 | 0.0010 | 0.761 |
| 24 | 2.18 | 0.0994 | 0.3012 | 0.6032 | 0.0021 | 0.525 |
| 25 | 2.24 | 0.0780 | 0.2391 | 0.4795 | 0.0013 | 0.662 |
| 26 | 2.42 | 0.1211 | 0.3652 | 0.7309 | 0.0018 | 0.434 |
| 27 | 2.55 | 0.0812 | 0.2456 | 0.4918 | 0.0006 | 0.646 |
| 28 | 2.68 | 0.0832 | 0.2533 | 0.5076 | 0.0010 | 0.626 |
| 29 | 3.22 | 0.0544 | 0.1653 | 0.3314 | 0.0079 | 0.919 |
| 30 | 3.53 | 0.0352 | 0.1100 | 0.2229 | 0.0024 | 1.42 |
| 31 | 3.59 | 0.0393 | 0.1180 | 0.2373 | 0.0011 | 1.34 |
| 32 | 3.61 | 0.0499 | 0.1469 | 0.2939 | 0.0014 | 1.07 |
| 33 | 3.65 | 0.0347 | 0.1048 | 0.2110 | 0.0008 | 1.51 |
| 34 | 3.73 | 0.0472 | 0.1431 | 0.2873 | 0.0007 | 1.11 |
| 35 | 3.83 | 0.0168 | 0.0509 | 0.1027 | 0.0018 | 3.02 |
| 36 | 3.85 | 0.0303 | 0.0918 | 0.1846 | 0.0024 | 1.69 |
| 37 | 3.89 | 0.0301 | 0.0929 | 0.1874 | 0.0039 | 1.64 |
| 38 | 4.04 | 0.0675 | 0.2036 | 0.4080 | 0.0200 | 0.712 |
| 39 | 4.20 | 0.0440 | 0.1375 | 0.2768 | 0.0049 | 1.12 |
| 40 | 4.54 | 0.0310 | 0.0940 | 0.1885 | 0.0342 | 1.24 |
| 41 | 4.64 | 0.0524 | 0.1624 | 0.3265 | 0.0621 | 0.709 |
| 42 | 4.71 | 0.0370 | 0.1159 | 0.2331 | 0.0188 | 1.18 |
| 43 | 4.82 | 0.0401 | 0.1225 | 0.2459 | 0.0172 | 1.14 |
| 44 | 5.01 | 0.0399 | 0.1231 | 0.2507 | 0.0020 | 1.27 |
| 45 | 5.10 | 0.0295 | 0.0866 | 0.1730 | 0.0028 | 1.78 |
| 46 | 5.18 | 0.0324 | 0.1043 | 0.2136 | 0.0001 | 1.52 |
| 47 | 5.27 | 0.0109 | 0.0357 | 0.0727 | 0.0009 | 4.35 |
| 48 | 5.32 | 0.0084 | 0.0289 | 0.0591 | 0.0056 | 4.62 |
| 49 | 5.69 | 0.0226 | 0.0625 | 0.1242 | 0.0999 | 0.980 |
| 50 | 5.92 | 0.0233 | 0.0657 | 0.1309 | 0.0600 | 1.27 |
| 51 | 6.24 | 0.0088 | 0.0268 | 0.0551 | 0.0041 | 5.15 |
| 52 | 6.26 | 0.0088 | 0.0268 | 0.0548 | 0.0042 | 5.13 |
| 53 | 6.28 | 0.0056 | 0.0185 | 0.0384 | 0.0050 | 6.80 |
| 54 | 6.29 | 0.0078 | 0.0270 | 0.0566 | 0.0038 | 5.17 |
| 55 | 6.56 | 0.0203 | 0.0584 | 0.1194 | 0.1458 | 0.779 |
| 56 | 6.56 | 0.0186 | 0.0519 | 0.1046 | 0.1154 | 0.951 |
| 57 | 6.60 | 0.0235 | 0.0689 | 0.1420 | 0.0289 | 1.63 |
| 58 | 6.66 | 0.0244 | 0.0699 | 0.1419 | 0.0045 | 2.14 |
| 59 | 6.69 | 0.0207 | 0.0653 | 0.1387 | 0.0145 | 1.99 |
| 60 | 6.70 | 0.0198 | 0.0659 | 0.1374 | 0.0045 | 2.26 |
| 61 | 6.74 | 0.0184 | 0.0654 | 0.1385 | 0.0039 | 2.30 |
| 62 | 6.83 | 0.0369 | 0.1007 | 0.2020 | 0.2826 | 0.415 |
| 63 | 8.26 | 0.0161 | 0.0470 | 0.0948 | 0.0347 | 1.95 |
| 64 | 8.39 | 0.0145 | 0.0378 | 0.0748 | 0.0775 | 1.38 |
| 65 | 8.46 | 0.0253 | 0.1525 | 0.3341 | 0.0063 | 1.00 |
| 66 | 8.75 | 0.0052 | 0.0237 | 0.0531 | 0.0033 | 5.89 |
| 67 | 9.62 | 0.0289 | 0.1530 | 0.3329 | 0.0000 | 1.04 |
| 68 | 9.64 | 0.0234 | 0.1196 | 0.2596 | 0.0010 | 1.32 |
| 69 | 10.06 | 0.0069 | 0.0261 | 0.0566 | 0.0020 | 5.66 |
| 70 | 10.08 | 0.0068 | 0.0258 | 0.0562 | 0.0002 | 6.12 |
| 71 | 10.22 | 0.0046 | 0.0197 | 0.0451 | 0.0218 | 3.83 |
| 72 | 12.16 | 0.0043 | 0.0110 | 0.0216 | the rule fails | none |
| 73 | 12.71 | 0.0038 | 0.0185 | 0.0415 | the rule fails | none |
| 74 | 12.77 | 0.0071 | 0.0708 | 0.1692 | the rule fails | none |
| 75 | 12.81 | 0.0615 | 0.2080 | 0.4379 | 0.0130 | 0.720 |
| 76 | 12.85 | 0.0078 | 0.0727 | 0.1734 | the rule fails | none |
| 77 | 12.97 | 0.0735 | 0.2089 | 0.4281 | 0.0039 | 0.748 |
| 78 | 13.23 | 0.0772 | 0.2165 | 0.4428 | 0.0021 | 0.728 |
| 79 | 13.34 | 0.0538 | 0.1799 | 0.3795 | 0.0001 | 0.884 |
| 80 | 13.38 | 0.0468 | 0.1742 | 0.3727 | 0.0000 | 0.914 |
| 81 | 13.43 | 0.0461 | 0.1594 | 0.3375 | 0.0032 | 0.979 |
| 82 | 15.12 | 0.0382 | 0.1046 | 0.2106 | 0.0000 | 1.52 |
| 83 | 17.64 | 0.1346 | 0.2833 | 0.5374 | 0.0001 | 0.562 |
| 84 | 17.70 | 0.0671 | 0.1577 | 0.3055 | 0.0000 | 1.01 |
| 85 | 17.90 | 0.0563 | 0.1260 | 0.2423 | 0.1242 | 0.636 |
| 86 | 17.95 | 0.0676 | 0.1529 | 0.2943 | 0.0022 | 1.03 |
| 87 | 18.05 | 0.1049 | 0.2126 | 0.4000 | 0.0184 | 0.689 |
| 88 | 18.14 | 0.0248 | 0.0611 | 0.1193 | 0.0663 | 1.25 |
| 89 | 18.21 | 0.0843 | 0.1745 | 0.3298 | 0.0173 | 0.830 |
| 90 | 18.29 | 0.0686 | 0.1389 | 0.2612 | 0.0383 | 0.898 |
| 91 | 18.50 | 0.0707 | 0.1425 | 0.2678 | 0.0314 | 0.915 |
| 92 | 18.65 | 0.0348 | 0.0748 | 0.1421 | 0.0973 | 0.925 |
| 93 | 18.75 | 0.0849 | 0.1620 | 0.3004 | 0.0116 | 0.917 |
| 94 | 19.10 | 0.0835 | 0.1594 | 0.2954 | 0.0383 | 0.805 |
| 95 | 19.24 | 0.1516 | 0.2747 | 0.5034 | 0.0120 | 0.555 |
| 96 | 19.44 | 0.3577 | 0.5940 | 1.0675 | 0.0147 | 0.261 |
| 97 | 20.41 | 0.0213 | 0.0514 | 0.0992 | 0.0001 | 3.09 |
| 98 | 20.44 | 0.0204 | 0.0488 | 0.0941 | 0.0001 | 3.26 |
| 99 | 21.29 | 0.0122 | 0.0239 | 0.0442 | 0.0005 | 6.54 |

Over the whole mesh at 300 K, with the branches numbered by frequency and the means weighted by heat capacity:

| Branch | Mean THz | Heat capacity (kJ/(m³ K)) | Mean speed (km/s) | Mean width (THz) | Particle conductivity (mW/(m K)) |
| --- | --- | --- | --- | --- | --- |
| 1 | 0.56 | 16.9 | 0.761 | 0.1066 | 12.1 |
| 2 | 0.68 | 16.9 | 0.795 | 0.0979 | 15.1 |
| 3 | 0.77 | 16.9 | 0.667 | 0.1043 | 6.5 |
| 4 | 0.88 | 17.0 | 0.698 | 0.1054 | 6.2 |
| 5 | 0.99 | 17.0 | 0.611 | 0.1041 | 5.0 |
| 6 | 1.07 | 17.0 | 0.508 | 0.1054 | 3.4 |
| 7 | 1.14 | 17.0 | 0.463 | 0.1044 | 3.1 |
| 8 | 1.20 | 17.0 | 0.463 | 0.1089 | 2.6 |
| 9 | 1.27 | 17.0 | 0.422 | 0.1154 | 1.9 |
| 10 | 1.33 | 17.0 | 0.455 | 0.1180 | 2.3 |
| 11 | 1.39 | 17.0 | 0.366 | 0.1193 | 1.3 |
| 12 | 1.45 | 17.0 | 0.378 | 0.1231 | 1.6 |
| 13 | 1.50 | 17.0 | 0.333 | 0.1231 | 1.2 |
| 14 | 1.55 | 17.0 | 0.295 | 0.1262 | 0.8 |
| 15 | 1.59 | 17.0 | 0.270 | 0.1324 | 0.7 |
| 16 | 1.63 | 17.0 | 0.275 | 0.1407 | 0.7 |
| 17 | 1.68 | 17.0 | 0.271 | 0.1500 | 0.7 |
| 18 | 1.74 | 17.0 | 0.354 | 0.1656 | 1.3 |
| 19 | 1.81 | 16.9 | 0.385 | 0.1728 | 1.4 |
| 20 | 1.88 | 16.9 | 0.402 | 0.1862 | 1.8 |
| 21 | 1.94 | 16.9 | 0.297 | 0.1949 | 0.6 |
| 22 | 2.01 | 16.9 | 0.371 | 0.2056 | 0.9 |
| 23 | 2.09 | 16.9 | 0.384 | 0.2094 | 1.2 |
| 24 | 2.18 | 16.9 | 0.270 | 0.2315 | 0.5 |
| 25 | 2.27 | 16.9 | 0.478 | 0.2477 | 1.3 |
| 26 | 2.37 | 16.9 | 0.586 | 0.2609 | 2.9 |
| 27 | 2.47 | 16.8 | 0.446 | 0.3031 | 1.1 |
| 28 | 2.72 | 16.8 | 1.883 | 0.2276 | 42.2 |
| 29 | 3.14 | 16.7 | 1.538 | 0.1777 | 40.3 |
| 30 | 3.31 | 16.7 | 1.431 | 0.1534 | 48.6 |
| 31 | 3.37 | 16.7 | 0.935 | 0.1591 | 9.5 |
| 32 | 3.43 | 16.6 | 0.787 | 0.1753 | 5.9 |
| 33 | 3.55 | 16.6 | 0.830 | 0.1683 | 4.5 |
| 34 | 3.86 | 16.5 | 0.988 | 0.1205 | 10.0 |
| 35 | 3.92 | 16.5 | 1.110 | 0.1321 | 16.1 |
| 36 | 4.00 | 16.5 | 0.944 | 0.1315 | 11.5 |
| 37 | 4.08 | 16.5 | 0.873 | 0.1430 | 13.0 |
| 38 | 4.18 | 16.4 | 0.815 | 0.1312 | 10.4 |
| 39 | 4.39 | 16.4 | 1.361 | 0.0969 | 55.9 |
| 40 | 4.54 | 16.3 | 1.140 | 0.1028 | 28.6 |
| 41 | 4.62 | 16.3 | 0.757 | 0.1457 | 11.9 |
| 42 | 4.70 | 16.3 | 0.408 | 0.1427 | 4.2 |
| 43 | 4.76 | 16.3 | 0.338 | 0.1605 | 2.3 |
| 44 | 4.86 | 16.2 | 0.810 | 0.1391 | 11.1 |
| 45 | 4.98 | 16.2 | 1.857 | 0.1282 | 45.4 |
| 46 | 5.15 | 16.1 | 0.371 | 0.1724 | 8.1 |
| 47 | 5.45 | 16.0 | 1.679 | 0.0523 | 55.8 |
| 48 | 5.53 | 16.0 | 1.164 | 0.0890 | 35.0 |
| 49 | 5.71 | 15.9 | 0.369 | 0.2466 | 7.2 |
| 50 | 5.85 | 15.9 | 0.909 | 0.0983 | 25.5 |
| 51 | 6.03 | 15.8 | 0.907 | 0.0597 | 22.9 |
| 52 | 6.07 | 15.8 | 1.318 | 0.0486 | 34.6 |
| 53 | 6.12 | 15.8 | 1.147 | 0.0519 | 29.0 |
| 54 | 6.35 | 15.7 | 0.358 | 0.0448 | 3.9 |
| 55 | 6.42 | 15.6 | 1.031 | 0.0809 | 26.2 |
| 56 | 6.57 | 15.6 | 0.053 | 0.1813 | 0.0 |
| 57 | 6.59 | 15.6 | 0.043 | 0.2518 | 0.0 |
| 58 | 6.62 | 15.6 | 0.064 | 0.2644 | 0.0 |
| 59 | 6.68 | 15.5 | 0.256 | 0.2014 | 6.9 |
| 60 | 6.72 | 15.5 | 0.118 | 0.2347 | 0.5 |
| 61 | 6.80 | 15.5 | 0.252 | 0.2237 | 4.1 |
| 62 | 7.28 | 15.3 | 2.653 | 0.1313 | 65.1 |
| 63 | 8.16 | 14.8 | 1.487 | 0.2141 | 33.8 |
| 64 | 8.38 | 14.7 | 0.556 | 0.3198 | 5.9 |
| 65 | 8.70 | 14.6 | 0.751 | 0.0868 | 9.4 |
| 66 | 8.98 | 14.4 | 1.106 | 0.0891 | 16.8 |
| 67 | 9.44 | 14.2 | 0.976 | 0.1710 | 5.0 |
| 68 | 9.77 | 14.0 | 0.696 | 0.1260 | 3.2 |
| 69 | 9.99 | 13.9 | 0.454 | 0.0914 | 1.8 |
| 70 | 10.12 | 13.8 | 0.243 | 0.1287 | 0.5 |
| 71 | 10.20 | 13.7 | 0.089 | 0.2292 | 0.0 |
| 72 | 12.19 | 12.5 | 0.109 | the rule fails | 0.0 |
| 73 | 12.72 | 12.2 | 0.032 | the rule fails | 0.0 |
| 74 | 12.77 | 12.2 | 0.018 | the rule fails | 0.0 |
| 75 | 12.83 | 12.2 | 0.110 | 0.4343 | 0.0 |
| 76 | 12.85 | 12.1 | 0.026 | the rule fails | 0.0 |
| 77 | 13.00 | 12.0 | 0.255 | 0.2930 | 0.2 |
| 78 | 13.17 | 11.9 | 0.399 | 0.2106 | 0.6 |
| 79 | 13.26 | 11.9 | 0.438 | 0.2013 | 0.8 |
| 80 | 13.44 | 11.8 | 0.293 | 0.2113 | 0.4 |
| 81 | 13.47 | 11.8 | 0.235 | 0.2090 | 0.2 |
| 82 | 15.57 | 10.4 | 3.477 | 0.1366 | 65.3 |
| 83 | 17.03 | 9.5 | 4.281 | 0.2945 | 34.9 |
| 84 | 17.80 | 9.0 | 0.355 | 0.3164 | 0.4 |
| 85 | 17.92 | 9.0 | 0.279 | 0.2928 | 0.2 |
| 86 | 18.04 | 8.9 | 0.425 | 0.2067 | 0.6 |
| 87 | 18.13 | 8.8 | 0.461 | 0.1950 | 0.8 |
| 88 | 18.26 | 8.8 | 0.401 | 0.1798 | 0.5 |
| 89 | 18.38 | 8.7 | 0.504 | 0.1803 | 0.9 |
| 90 | 18.49 | 8.6 | 0.554 | 0.1875 | 1.3 |
| 91 | 18.63 | 8.5 | 0.479 | 0.1707 | 0.9 |
| 92 | 18.81 | 8.4 | 0.641 | 0.1702 | 1.4 |
| 93 | 18.99 | 8.3 | 0.863 | 0.2131 | 2.2 |
| 94 | 19.16 | 8.2 | 0.791 | 0.2388 | 2.0 |
| 95 | 19.34 | 8.1 | 0.577 | 0.3842 | 0.6 |
| 96 | 19.54 | 8.0 | 0.961 | 0.4630 | 2.4 |
| 97 | 20.15 | 7.7 | 2.401 | 0.1583 | 20.9 |
| 98 | 20.90 | 7.2 | 1.761 | 0.0364 | 36.7 |
| 99 | 21.33 | 7.0 | 0.693 | 0.0288 | 7.4 |

The heat capacity comes to 1.42 MJ/(m³ K), and the last column to 1.03 W/(m K). The mean mode moves at 0.70 km/s and has a width of 0.26 THz, against a mean spacing between branches of 21.51/99 = 0.22 THz. Weighted by the particle conductivity, the median speed is 2.70 km/s, the median lifetime 1.8 ps and the median mean free path 5.4 nm.

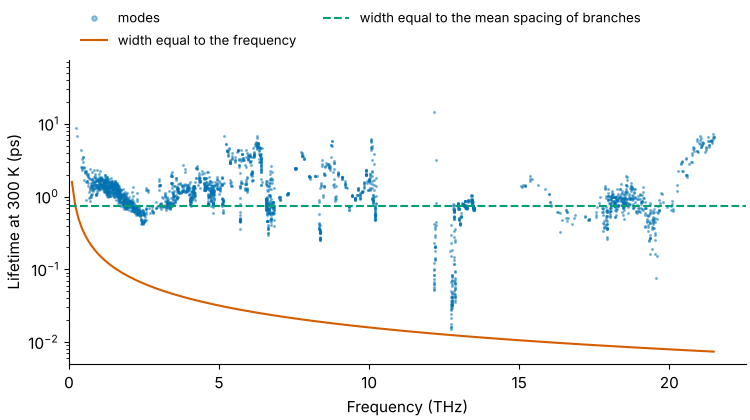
The lifetimes at 300 K of 2,500 modes of S10, picked at random from the mesh's distinct wave vectors. Modes below the dashed line overlap their neighbours, as do some above it where branches crowd. Below the solid line a mode would hardly oscillate, and none of those drawn lies there. The short lifetimes in flat branches from 12.2 THz up are probably artefacts of the rule for isotopes, which fails there.

#### The conductivity

Conductivities are in W/(m K). x, y and z are the Cartesian axes in which the conventional cell's unit vectors are a = (1.000, 0.000, 0.000), b = (0.127, 0.992, 0.000), c = (0.070, 0.227, 0.971).

| T (K) | xx | yy | zz | yz | xz | xy | Mean as particles | Mean between branches | Mean in total | Width ÷ frequency, capped at 100%, mean by heat capacity |
| --- | --- | --- | --- | --- | --- | --- | --- | --- | --- | --- |
| 50 | 1.196 | 0.523 | 2.928 | 0.587 | 1.331 | 0.330 | 1.383 | 0.166 | 1.549 | 1.3% |
| 100 | 1.428 | 0.487 | 4.350 | 0.958 | 2.125 | 0.503 | 1.724 | 0.364 | 2.088 | 2.1% |
| 150 | 1.348 | 0.455 | 4.177 | 0.925 | 2.041 | 0.481 | 1.538 | 0.455 | 1.993 | 2.7% |
| 200 | 1.237 | 0.430 | 3.799 | 0.839 | 1.842 | 0.433 | 1.329 | 0.493 | 1.822 | 3.3% |
| 300 | 1.061 | 0.399 | 3.158 | 0.689 | 1.501 | 0.352 | 1.032 | 0.507 | 1.539 | 4.5% |
| 400 | 0.934 | 0.378 | 2.689 | 0.579 | 1.254 | 0.294 | 0.837 | 0.497 | 1.334 | 5.7% |
| 500 | 0.839 | 0.363 | 2.345 | 0.498 | 1.073 | 0.252 | 0.699 | 0.483 | 1.182 | 7.0% |
| 600 | 0.768 | 0.352 | 2.084 | 0.437 | 0.936 | 0.220 | 0.599 | 0.469 | 1.068 | 8.3% |
| 750 | 0.691 | 0.341 | 1.799 | 0.369 | 0.785 | 0.186 | 0.491 | 0.452 | 0.944 | 10.2% |
| 900 | 0.637 | 0.336 | 1.595 | 0.321 | 0.677 | 0.161 | 0.415 | 0.440 | 0.856 | 12.2% |

At 300 K the principal values are 0.236, 0.279 and 4.10, and the terms between branches give 33% of the mean. From 300 to 600 K the mean goes as T to the power −0.53, where particles with a classical heat capacity would give −1. The value at 50 K hangs on few modes, and is the least sure.

With the heat capacity C, the mean conductivity gives the diffusivity κ/C, which sets how fast a change of temperature spreads, and the effusivity √(κC), which sets how much heat a surface takes up.

| T (K) | κ (W/(m K)) | C (MJ/(m³ K)) | Diffusivity (mm²/s) | Effusivity (W √s/(m² K)) |
| --- | --- | --- | --- | --- |
| 100 | 2.09 | 0.863 | 2.42 | 1340 |
| 300 | 1.54 | 1.42 | 1.08 | 1480 |
| 600 | 1.07 | 1.61 | 0.665 | 1310 |

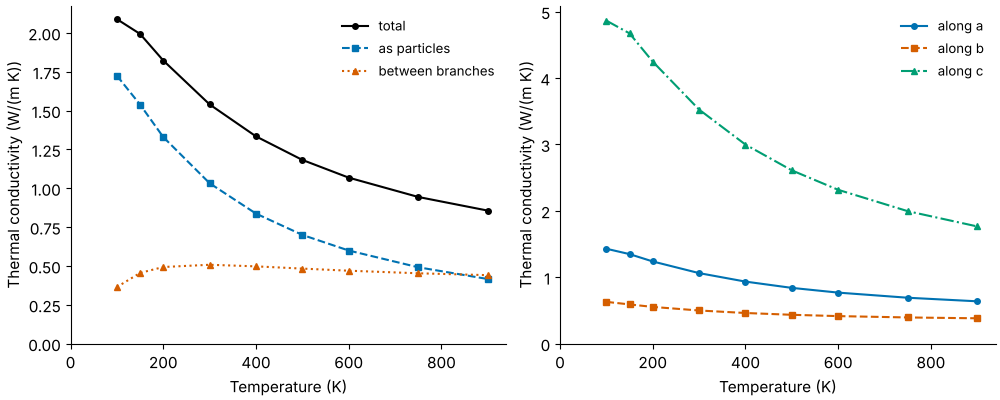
The lattice's thermal conductivity of S10, from the first run (on a mesh, with Lorentzian lines), as the mean over directions with its two parts (left), and in total along the conventional cell's axes (right).

#### Which phonons carry it

| Frequency (THz) | Particle conductivity at 300 K (mW/(m K)) |
| --- | --- |
| 0.00 to 1.08 | 48.5 |
| 1.08 to 2.15 | 24.0 |
| 2.15 to 3.23 | 88.3 |
| 3.23 to 4.30 | 178.9 |
| 4.30 to 5.38 | 138.4 |
| 5.38 to 6.45 | 219.3 |
| 6.45 to 7.53 | 50.3 |
| 7.53 to 8.61 | 69.4 |
| 8.61 to 9.68 | 27.8 |
| 9.68 to 10.76 | 5.5 |
| 10.76 to 11.83 | 0.0 |
| 11.83 to 12.91 | 0.1 |
| 12.91 to 13.99 | 2.1 |
| 13.99 to 15.06 | 0.0 |
| 15.06 to 16.14 | 60.0 |
| 16.14 to 17.21 | 31.4 |
| 17.21 to 18.29 | 11.1 |
| 18.29 to 19.36 | 9.3 |
| 19.36 to 20.44 | 20.5 |
| 20.44 to 21.52 | 47.1 |

| Mean free path up to (nm) | Share of the particle conductivity |
| --- | --- |
| 0.24 | 0.3% |
| 0.48 | 1.4% |
| 0.96 | 4.1% |
| 1.9 | 11.5% |
| 3.9 | 31.3% |
| 7.7 | 81.2% |
| 15 | 99.8% |

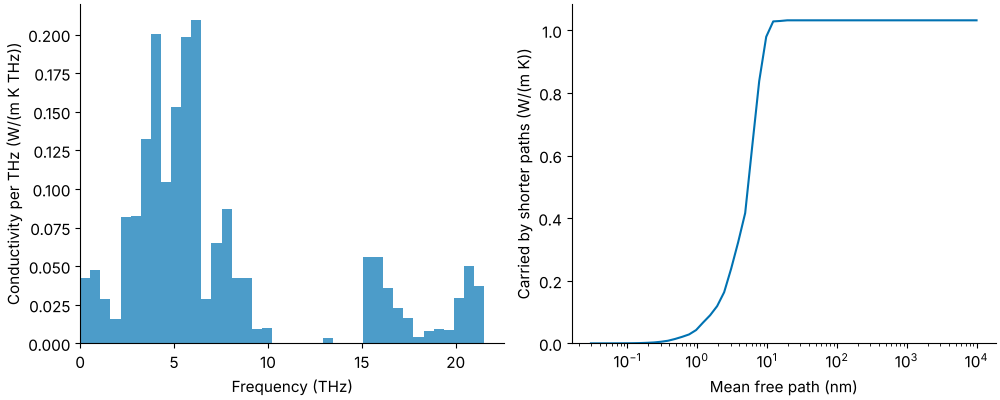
Which phonons of S10 carry the particle part of the conductivity at 300 K, by frequency (left) and accumulated over mean free path (right). Half of it comes from under 5.5 THz, and half from paths shorter than 5.4 nm.

Walls a distance L apart add a rate of about v/L to each mode. This is the mean conductivity with them, taking the terms between branches as unchanged, beside that of an isotopically pure crystal.

| T (K) | Large crystal | L = 10 nm | L = 30 nm | L = 100 nm | L = 1,000 nm | No isotopes |
| --- | --- | --- | --- | --- | --- | --- |
| 100 | 2.09 | 1.10 | 1.51 | 1.85 | 2.06 | 2.46 |
| 300 | 1.54 | 1.20 | 1.39 | 1.49 | 1.53 | 1.62 |
| 600 | 1.07 | 0.947 | 1.02 | 1.05 | 1.07 | 1.09 |

#### Convergence

At 300 K, as means over directions in W/(m K):

| Run | Wave vectors | Range of the constants (Å) | As particles | Between branches | Total |
| --- | --- | --- | --- | --- | --- |
| Main | 160 | 6.34 | 1.032 | 0.507 | 1.539 |
| Coarser mesh | 72 | 6.34 | 1.007 | 0.523 | 1.529 |
| Coarser mesh and shorter range | 72 | 5.20 | 0.985 | 0.518 | 1.503 |

The runs' differences give an error bar on the mean at 300 K. Where the finer mesh gives more, what a mesh misses is taken to go as its spacing.

| Source | Arithmetic | Change (W/(m K)) |
| --- | --- | --- |
| Mesh, carried on to an endless one | (1.539 − 1.529)/(∛(160/72) − 1) | 0.033 |
| Range of the constants | 1.503 − 1.529 | −0.026 |

The root of the sum of their squares is 0.042 W/(m K).

A finite mesh misses the longest sound waves, and relaxation times treat collisions that keep the crystal momentum as if they resisted the flow. Both tend to make the value too low, and leaving out four-phonon scattering and defects makes it too high.

### The polymorph's values

At 300 K the mean is 1.54 ± 0.04 W/(m K). That bar is the mean's alone, and covers the mesh and the range of the third-order constants, but those constants weren't tested against DFT for S10. It doesn't cover the harmonic supercell's size, four-phonon scattering, the shift of frequencies with temperature or defects, which may matter more.

At 300 K S10 conducts 1.06, 0.498 and 3.52 W/(m K) along its conventional axes a, b and c. Half of its particle part comes from mean free paths under 5.4 nm, and grains of 30 nm would bring the mean down to 1.39 W/(m K).

The formula for the coherence counts beating within one layer, chain or molecular unit as flow, even where no force joins that unit to the next. So it can overstate the conductivity across weak bonds, and with it the mean, which the bar doesn't cover. With the force constants interpolated between the supercell's own wave vectors, S10 has imaginary modes down to 0.10i THz, which are left out of any sum that meets them. At q = (−1/28, 1/14, 1/14) in the conventional cell's reciprocal axes, interpolation gives 0.10i THz, and a supercell that holds that wave vector gives 0.15 THz. So that mode is an artefact of the interpolation. In S10 57% of the rms force at 600 K isn't harmonic, so its values at that temperature and above are rough. For Cl in S10 46% of the rms force isn't harmonic at 300 K, so that element's motion is rough from there. No separate long-range electric term is added to the phonons, so the splitting of longitudinal from transverse optical modes is missing at Γ and rough near it. The values are for a perfect crystal, and assume that the phase survives at each temperature.



Further known sources of error: the mesh of k-points or wave vectors.

## Inelastic neutron scattering of polymorph S10

The phonons here are calculated in the learned interatomic potential that was used for the structure search.

A neutron that creates a phonon loses that phonon's energy, so the scattering at each momentum transfer Q maps the spectrum. For one mode of angular frequency ω and eigenvector e, the strength is |Σ b·exp(−Q·U·Q/2)·(Q·e)/√m|²·(n + 1)·ħ/(2ω). Σ runs over the primitive cell's N atoms, b is the natural element's coherent scattering length in pymatgen's table, U the atom's mean square displacement, m its mass and n the mode's occupation. The dynamical matrix is taken at Q with the atoms' positions in its phases, so e already holds the phase factor through which the atoms interfere. S(Q, E) is the sum of the strengths in an energy bin, averaged over the directions of Q, and divided by N and by the bin's width. Modes under 0.1 THz are left out.

### Polymorph S10

The phonons are the learned potential's, from a supercell of 1881 atoms. In each of 40 shells of Q, 0.25 1/Å thick, 100 vectors were drawn at random. The table gives S(Q, E) in thousandths of fm² per meV and atom, averaged over ranges of Q in 1/Å. Empty rows are skipped. Below the optical modes the scattering comes from few of the vectors, and is the least sure. Warming fills the low modes, but its thermal factor also weakens every one-phonon line, so the warm spectrum can lie under the cold one at high energies.

| Energy (meV) | 20 K, Q 0 to 2 | 20 K, Q 2 to 4 | 20 K, Q 4 to 6 | 20 K, Q 6 to 8 | 20 K, Q 8 to 10 | 300 K, Q 2 to 10 |
| --- | --- | --- | --- | --- | --- | --- |
| 0.0 to 2.3 | 9.2 | 160.6 | 274.1 | 495.2 | 805.5 | 818.4 |
| 2.3 to 4.6 | 39.0 | 347.9 | 803.5 | 1458.2 | 1869.6 | 1331.6 |
| 4.6 to 6.9 | 49.2 | 390.2 | 889.2 | 1631.1 | 2069.3 | 1084.2 |
| 6.9 to 9.3 | 28.8 | 204.9 | 493.5 | 835.9 | 1120.5 | 469.2 |
| 9.3 to 11.6 | 9.3 | 70.7 | 173.1 | 278.5 | 393.6 | 138.1 |
| 11.6 to 13.9 | 5.2 | 56.6 | 107.1 | 205.1 | 285.4 | 92.9 |
| 13.9 to 16.2 | 6.7 | 59.7 | 134.0 | 264.3 | 316.8 | 108.4 |
| 16.2 to 18.5 | 6.4 | 56.5 | 130.1 | 216.2 | 297.8 | 81.5 |
| 18.5 to 20.8 | 9.0 | 65.1 | 159.2 | 267.8 | 362.7 | 74.1 |
| 20.8 to 23.1 | 3.0 | 29.8 | 64.8 | 130.7 | 172.2 | 39.5 |
| 23.1 to 25.4 | 3.8 | 40.3 | 93.8 | 170.5 | 218.5 | 48.6 |
| 25.4 to 27.8 | 5.9 | 54.9 | 120.5 | 226.8 | 287.3 | 56.5 |
| 27.8 to 30.1 | 2.0 | 16.6 | 38.2 | 70.7 | 92.8 | 16.1 |
| 30.1 to 32.4 | 0.5 | 5.0 | 11.6 | 18.5 | 26.3 | 6.5 |
| 32.4 to 34.7 | 1.2 | 9.9 | 24.3 | 41.9 | 64.2 | 9.7 |
| 34.7 to 37.0 | 1.5 | 9.2 | 21.5 | 36.6 | 51.5 | 9.0 |
| 37.0 to 39.3 | 0.9 | 6.4 | 16.9 | 32.9 | 42.5 | 8.8 |
| 39.3 to 41.6 | 2.4 | 13.6 | 28.6 | 56.5 | 71.8 | 14.6 |
| 41.6 to 43.9 | 2.3 | 9.8 | 24.8 | 41.9 | 58.3 | 11.2 |
| 48.6 to 50.9 | 0.7 | 2.9 | 8.6 | 12.4 | 18.1 | 2.2 |
| 50.9 to 53.2 | 3.9 | 19.4 | 54.6 | 80.2 | 116.4 | 18.3 |
| 53.2 to 55.5 | 5.0 | 28.2 | 84.2 | 112.5 | 149.8 | 33.4 |
| 55.5 to 57.8 | 2.7 | 15.5 | 38.4 | 56.3 | 85.1 | 16.3 |
| 60.1 to 62.5 | 0.0 | 0.0 | 0.0 | 0.9 | 0.3 | 0.1 |
| 62.5 to 64.8 | 0.0 | 4.6 | 11.1 | 24.0 | 35.8 | 7.5 |
| 64.8 to 67.1 | 0.0 | 1.9 | 6.7 | 9.7 | 19.0 | 3.6 |
| 67.1 to 69.4 | 0.1 | 3.0 | 5.0 | 11.5 | 10.9 | 3.2 |
| 69.4 to 71.7 | 0.1 | 2.8 | 7.0 | 13.5 | 16.2 | 4.0 |
| 71.7 to 74.0 | 1.1 | 7.9 | 20.4 | 33.0 | 43.8 | 8.6 |
| 74.0 to 76.3 | 3.6 | 20.8 | 54.5 | 82.8 | 119.6 | 21.0 |
| 76.3 to 78.6 | 2.3 | 11.9 | 34.6 | 50.9 | 68.1 | 12.5 |
| 78.6 to 81.0 | 2.7 | 11.5 | 30.1 | 48.6 | 63.9 | 12.2 |
| 81.0 to 83.3 | 0.7 | 4.6 | 9.3 | 15.5 | 26.5 | 5.3 |
| 83.3 to 85.6 | 1.1 | 3.3 | 9.7 | 14.3 | 26.3 | 5.1 |
| 85.6 to 87.9 | 1.7 | 5.6 | 17.3 | 27.9 | 40.9 | 9.0 |
| 87.9 to 90.2 | 1.6 | 4.4 | 12.3 | 20.4 | 30.8 | 6.8 |

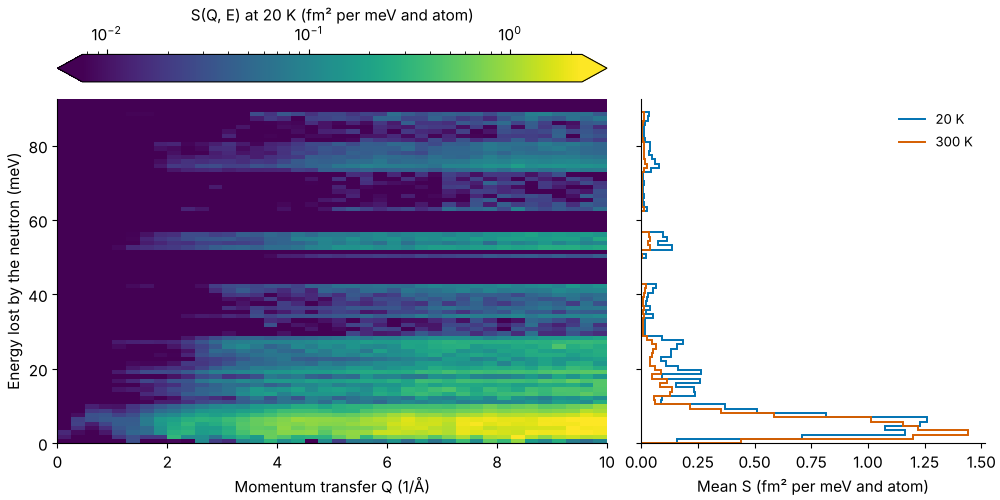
The coherent one-phonon scattering by a powder of S10 at 20 K (left, on a logarithmic scale), and its mean over Q from 2 to 10 1/Å at two temperatures (right). The speckle comes from sampling 100 vectors in each shell of Q.

These are the peaks of the mean spectrum at 20 K. A peak is a bin, 1.16 meV wide, that stands over three combined standard errors above the dip between it and any higher one. The search starts after the first bin that lies wholly above 0.1 THz, and at most the ten highest are listed.

| Energy (meV) | THz | S (fm² per meV and atom) | Standard error of S over ten batches of directions |
| --- | --- | --- | --- |
| 6.4 | 1.54 | 1.2597 | ±0.0136 |
| 13.3 | 3.22 | 0.2366 | ±0.0114 |
| 16.8 | 4.05 | 0.2603 | ±0.0081 |
| 19.1 | 4.61 | 0.2646 | ±0.0043 |
| 27.2 | 6.57 | 0.1860 | ±0.0019 |
| 34.1 | 8.25 | 0.0540 | ±0.0016 |
| 42.2 | 10.21 | 0.0674 | ±0.0023 |
| 52.6 | 12.72 | 0.1353 | ±0.0038 |
| 54.9 | 13.28 | 0.1122 | ±0.0034 |
| 74.6 | 18.04 | 0.0796 | ±0.0016 |

### Limits

As a test, six supercells were drawn from the harmonic phonons' own distribution of displacements, with zero-point motion. This is the rms force that the harmonic constants miss in them, as a share of the whole, at the first of 100, 300 and 600 K where it passes 40%. The test's supercell is smaller than the phonons', and has harmonic constants of its own. A large share need not shift an element's mean frequency much.

| T (K) | All atoms of S10 | Be | Si | Cl | Se |
| --- | --- | --- | --- | --- | --- |
| 300 | 40% | 27% | 29% | 46% | 42% |
| 600 | 57% | 38% | 43% | 64% | 54% |

The bars cover the sampling alone. Incoherent scattering, absorption, scattering by several phonons and the modes' widths are left out, as is which Q and E an instrument can reach. With the force constants interpolated between the supercell's own wave vectors, S10 has imaginary modes down to 0.10i THz, which are left out of any sum that meets them. At q = (−1/28, 1/14, 1/14) in the conventional cell's reciprocal axes, interpolation gives 0.10i THz, and a supercell that holds that wave vector gives 0.15 THz. So that mode is an artefact of the interpolation. In S10 57% of the rms force at 600 K isn't harmonic, so its values at that temperature and above are rough. For Cl in S10 46% of the rms force isn't harmonic at 300 K, so that element's motion is rough from there. No separate long-range electric term is added to the phonons, so the splitting of longitudinal from transverse optical modes is missing at Γ and rough near it.

## Powder patterns and thermal motion of polymorph S10

DFT here is VASP in r²SCAN+rVV10.

The phonons here are calculated in the learned interatomic potential that was used for the structure search.

A powder pattern is how a laboratory would recognise the phase. The lines' places follow from the cell by Bragg's law, λ = 2d sin θ, and their strengths from the structure factor F = Σ f·exp(−2π² g·U·g)·exp(2πi g·r), summed over the atoms. Here g is the reciprocal vector of length 1/d, r an atom's place, U its tensor of mean square displacements, and f its scattering strength. For X-rays f starts at the atomic number and falls with sin θ/λ, and for neutrons it's a fixed length, which doesn't grow with the atomic number. Both come from standard tables for neutral, natural atoms. The wavelength is set to λ = 1.5406 Å (copper Kα₁) throughout.

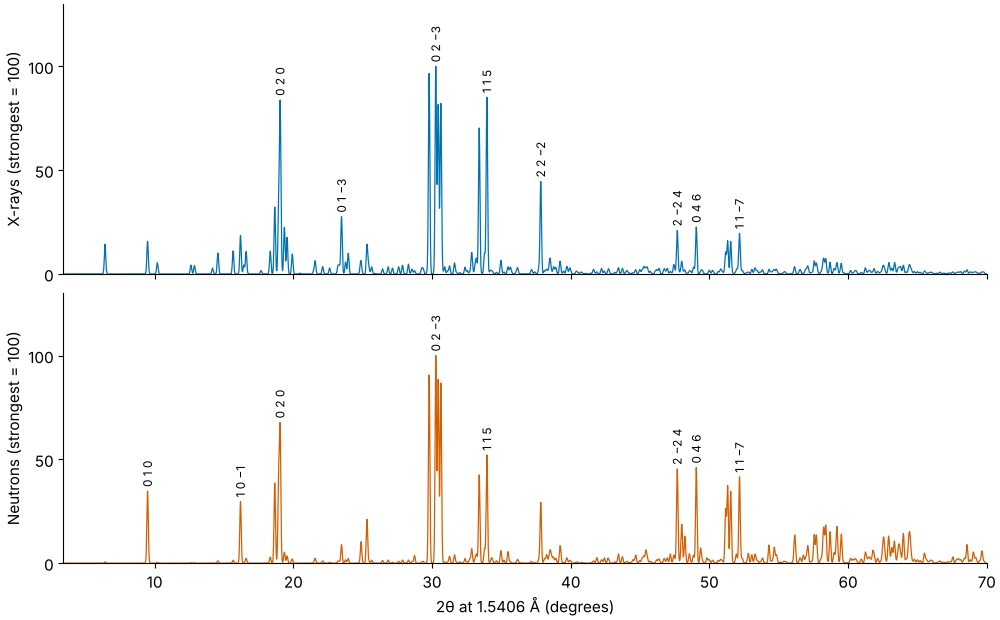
The calculated powder pattern of S10, for X-rays (top) and neutrons (bottom). Lines are given a full width of 0.12°, and some strong peaks are labelled, in the conventional cell of S10, by the reflection that adds the most at their top.

### Polymorph S10

DFT's static cell, in P1, has a = 6.139, b = 9.642 and c = 14.151 Å, with α = 76.5°, β = 85.8° and γ = 82.4°. No thermal expansion could be calculated for it, so that cell is used, and a warm sample's lines would shift.

#### Thermal motion

An atom of mass m has U = Σ E·e·e*/(m·ω²), averaged over the mesh's wave vectors and summed over the branches, where E is a mode's energy with its zero-point part and e the atom's part of its eigenvector. These come from the learned potential's harmonic phonons, on a mesh of 12×8×6. A finite mesh misses a little of the longest waves' motion. At 300 K the distinct sites have the following, in Å², with B = 8π²U for the mean.

| Element and Wyckoff letter | x | y | z | Least U | Middle | Greatest | Mean U | B |
| --- | --- | --- | --- | --- | --- | --- | --- | --- |
| Be a | 0.4450 | 0.5004 | 0.8852 | 0.0174 | 0.0333 | 0.0391 | 0.0299 | 2.36 |
| Be a | 0.2792 | 0.4945 | 0.7199 | 0.0173 | 0.0361 | 0.0395 | 0.0310 | 2.45 |
| Be a | 0.1127 | 0.4907 | 0.5524 | 0.0173 | 0.0343 | 0.0397 | 0.0304 | 2.40 |
| Be a | 0.9549 | 0.4922 | 0.3848 | 0.0171 | 0.0346 | 0.0384 | 0.0301 | 2.37 |
| Be a | 0.7910 | 0.4990 | 0.2168 | 0.0173 | 0.0357 | 0.0402 | 0.0311 | 2.45 |
| Be a | 0.6175 | 0.5038 | 0.0502 | 0.0174 | 0.0319 | 0.0428 | 0.0307 | 2.42 |
| Si a | 0.9177 | 0.0016 | 0.0404 | 0.0286 | 0.0360 | 0.0430 | 0.0359 | 2.83 |
| Si a | 0.4521 | 0.9908 | 0.3698 | 0.0240 | 0.0350 | 0.0446 | 0.0345 | 2.73 |
| Cl a | 0.5736 | 0.6593 | 0.9268 | 0.0231 | 0.0315 | 0.0475 | 0.0340 | 2.69 |
| Cl a | 0.4837 | 0.3453 | 0.0097 | 0.0247 | 0.0326 | 0.0487 | 0.0353 | 2.79 |
| Cl a | 0.1290 | 0.5414 | 0.8429 | 0.0231 | 0.0298 | 0.0546 | 0.0358 | 2.83 |
| Cl a | 0.5942 | 0.4484 | 0.7624 | 0.0217 | 0.0306 | 0.0564 | 0.0362 | 2.86 |
| Cl a | 0.1649 | 0.9154 | 0.7505 | 0.0495 | 0.0609 | 0.0789 | 0.0631 | 4.98 |
| Cl a | 0.9941 | 0.0548 | 0.1625 | 0.0285 | 0.0873 | 0.1165 | 0.0774 | 6.12 |
| Cl a | 0.6664 | 0.8322 | 0.6677 | 0.0393 | 0.0564 | 0.0678 | 0.0545 | 4.30 |
| Cl a | 0.9755 | 0.1635 | 0.9254 | 0.0334 | 0.0570 | 0.0699 | 0.0534 | 4.22 |
| Cl a | 0.2275 | 0.6510 | 0.5976 | 0.0223 | 0.0287 | 0.0676 | 0.0396 | 3.12 |
| Cl a | 0.1541 | 0.3327 | 0.6771 | 0.0228 | 0.0293 | 0.0516 | 0.0346 | 2.73 |
| Cl a | 0.8006 | 0.5425 | 0.5068 | 0.0241 | 0.0316 | 0.0491 | 0.0349 | 2.76 |
| Cl a | 0.2672 | 0.4385 | 0.4317 | 0.0226 | 0.0314 | 0.0570 | 0.0370 | 2.92 |
| Cl a | 0.3577 | 0.8204 | 0.3302 | 0.0285 | 0.0647 | 0.0804 | 0.0578 | 4.57 |
| Cl a | 0.7302 | 0.1747 | 0.5887 | 0.0375 | 0.0773 | 0.0976 | 0.0708 | 5.59 |
| Cl a | 0.2481 | 0.0334 | 0.4825 | 0.0355 | 0.0429 | 0.0713 | 0.0499 | 3.94 |
| Cl a | 0.5656 | 0.0558 | 0.8154 | 0.0233 | 0.0664 | 0.1136 | 0.0678 | 5.35 |
| Cl a | 0.9154 | 0.6546 | 0.2642 | 0.0238 | 0.0309 | 0.0528 | 0.0358 | 2.83 |
| Cl a | 0.8372 | 0.3362 | 0.3361 | 0.0220 | 0.0307 | 0.0599 | 0.0375 | 2.96 |
| Cl a | 0.4750 | 0.5538 | 0.1745 | 0.0211 | 0.0281 | 0.0620 | 0.0371 | 2.93 |
| Cl a | 0.9333 | 0.4524 | 0.0920 | 0.0235 | 0.0280 | 0.0648 | 0.0388 | 3.06 |
| Cl a | 0.5980 | 0.9647 | 0.0542 | 0.0350 | 0.0502 | 0.0682 | 0.0512 | 4.04 |
| Cl a | 0.4220 | 0.1661 | 0.2591 | 0.0349 | 0.0431 | 0.0884 | 0.0555 | 4.38 |
| Cl a | 0.1034 | 0.8209 | 0.0211 | 0.0353 | 0.0609 | 0.1353 | 0.0772 | 6.09 |
| Cl a | 0.7656 | 0.9448 | 0.4101 | 0.0312 | 0.0563 | 0.0694 | 0.0523 | 4.13 |
| Se a | 0.4678 | 0.0311 | 0.6780 | 0.0227 | 0.0316 | 0.0593 | 0.0379 | 2.99 |

| T (K) | Mean U of Be | Mean U of Si | Mean U of Cl | Mean U of Se |
| --- | --- | --- | --- | --- |
| 0 | 0.0058 | 0.0036 | 0.0052 | 0.0029 |
| 100 | 0.0125 | 0.0125 | 0.0171 | 0.0130 |
| 200 | 0.0213 | 0.0238 | 0.0327 | 0.0254 |
| 300 | 0.0305 | 0.0352 | 0.0486 | 0.0379 |
| 400 | 0.0399 | 0.0467 | 0.0646 | 0.0504 |
| 600 | 0.0591 | 0.0697 | 0.0967 | 0.0755 |
| 900 | 0.0880 | 0.1044 | 0.1449 | 0.1133 |

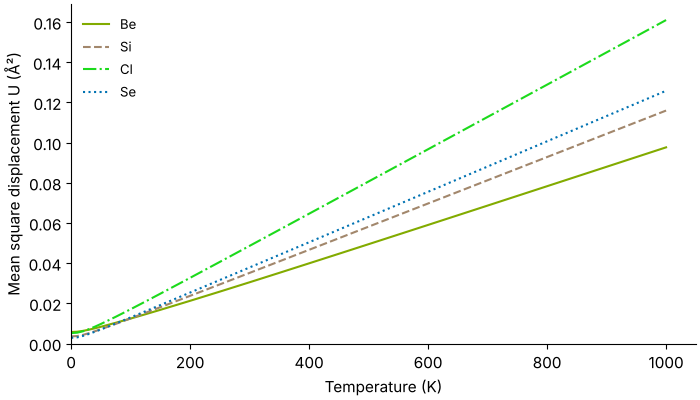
The harmonic mean square displacement along one direction in S10, averaged over directions and over each element's atoms. What remains at 0 K is zero-point motion.

#### The strongest X-ray line, worked through

For 0 2 −3, d = 2.9502 Å, so 2θ = 30.27° and sin θ/λ = 0.1695 per Å. Each element's sum is over its atoms in the calculated cell of 33, and holds their phases and thermal factors.

| Element | f (electrons) | Sum, real part | Imaginary part |
| --- | --- | --- | --- |
| Be | 2.28 | −0.007 | 0.000 |
| Si | 10.30 | 1.327 | −1.293 |
| Cl | 12.95 | −16.035 | −12.309 |
| Se | 28.28 | 0.921 | 0.166 |

Adding f times each sum gives |F| = 237.6 electrons. The line's strength is |F|² times the number of equivalent reflections, 2, times the Lorentz and polarisation factor (1 + cos²2θ)/(sin²θ·cos θ) = 26.5. Neutrons have the same form without the factor 1 + cos²2θ.

#### Lines

From 2θ = 3.1° to 70°, 266 distinct reflections reach 1% of the strongest for X-rays or for neutrons. These are the 150 strongest. Reflections that overlap are listed apart.

| h k l | d (Å) | 2θ (°) | Equivalents | X-ray F (electrons) | X-ray strength (strongest = 100) | Neutron F (fm) | Neutron strength (strongest = 100) |
| --- | --- | --- | --- | --- | --- | --- | --- |
| 0 0 1 | 13.7480 | 6.42 | 2 | 18.6 | 14.6 | 3.1 | 0.6 |
| 0 1 0 | 9.3117 | 9.49 | 2 | 28.8 | 16.0 | 35.5 | 35.0 |
| 0 1 1 | 8.6713 | 10.19 | 2 | 18.2 | 5.5 | 3.8 | 0.4 |
| 0 1 −1 | 7.0103 | 12.62 | 2 | 20.0 | 4.3 | 3.8 | 0.2 |
| 0 0 2 | 6.8740 | 12.87 | 2 | 19.8 | 4.1 | 3.5 | 0.2 |
| 0 1 2 | 6.2442 | 14.17 | 2 | 18.3 | 2.9 | 2.8 | 0.1 |
| 1 0 0 | 6.0796 | 14.56 | 2 | 35.5 | 10.2 | 9.7 | 1.1 |
| 1 0 1 | 5.6547 | 15.66 | 2 | 40.2 | 11.3 | 11.9 | 1.5 |
| 1 0 −1 | 5.4703 | 16.19 | 2 | 53.8 | 18.9 | 55.7 | 29.9 |
| 1 1 0 | 5.3910 | 16.43 | 2 | 26.2 | 4.4 | 5.7 | 0.3 |
| 1 1 1 | 5.3374 | 16.60 | 2 | 42.1 | 11.0 | 15.9 | 2.3 |
| 1 −1 0 | 4.8355 | 18.33 | 2 | 47.0 | 11.2 | 19.6 | 2.9 |
| 1 1 −1 | 4.7514 | 18.66 | 2 | 81.3 | 32.3 | 72.9 | 38.8 |
| −1 1 1 | 4.6826 | 18.94 | 2 | 77.8 | 28.7 | 74.1 | 39.0 |
| 1 0 2 | 4.6588 | 19.03 | 2 | 45.2 | 9.6 | 17.7 | 2.2 |
| 0 2 0 | 4.6558 | 19.05 | 2 | 118.8 | 66.1 | 92.5 | 60.1 |
| 1 1 2 | 4.6435 | 19.10 | 2 | 51.0 | 12.1 | 20.2 | 2.9 |
| 0 0 3 | 4.5827 | 19.35 | 2 | 71.2 | 23.0 | 28.0 | 5.3 |
| 0 1 3 | 4.5372 | 19.55 | 2 | 63.6 | 17.9 | 22.8 | 3.5 |
| 1 0 −2 | 4.4560 | 19.91 | 2 | 34.2 | 5.0 | 15.8 | 1.6 |
| 1 −1 1 | 4.4495 | 19.94 | 2 | 34.8 | 5.2 | 8.6 | 0.5 |
| −1 1 2 | 4.1160 | 21.57 | 2 | 41.7 | 6.3 | 20.6 | 2.3 |
| 1 2 1 | 4.0162 | 22.12 | 2 | 32.5 | 3.6 | 14.6 | 1.1 |
| 1 1 3 | 3.8282 | 23.22 | 2 | 35.1 | 3.8 | 14.1 | 0.9 |
| 1 −1 2 | 3.8115 | 23.32 | 2 | 33.8 | 3.5 | 11.9 | 0.7 |
| 0 1 −3 | 3.7871 | 23.47 | 2 | 70.5 | 15.1 | 31.3 | 4.6 |
| 1 2 2 | 3.7865 | 23.48 | 2 | 65.6 | 13.0 | 30.7 | 4.4 |
| 1 0 3 | 3.7410 | 23.77 | 2 | 44.6 | 5.9 | 19.0 | 1.7 |
| 0 2 3 | 3.7113 | 23.96 | 2 | 59.1 | 10.2 | 22.5 | 2.3 |
| 1 0 −3 | 3.5831 | 24.83 | 2 | 30.7 | 2.5 | 9.5 | 0.4 |
| 1 2 −1 | 3.5751 | 24.89 | 2 | 43.2 | 5.0 | 49.4 | 10.2 |
| −1 2 1 | 3.5167 | 25.31 | 2 | 73.2 | 13.9 | 72.2 | 21.1 |
| 1 −2 0 | 3.5018 | 25.41 | 2 | 36.3 | 3.4 | 15.3 | 0.9 |
| −1 1 3 | 3.4705 | 25.65 | 2 | 36.9 | 3.4 | 19.1 | 1.4 |
| 1 2 3 | 3.3694 | 26.43 | 2 | 32.5 | 2.5 | 18.5 | 1.3 |
| −1 2 2 | 3.3194 | 26.84 | 2 | 39.3 | 3.5 | 20.3 | 1.5 |
| 1 −2 1 | 3.2824 | 27.14 | 2 | 36.3 | 2.9 | 10.7 | 0.4 |
| 1 1 −3 | 3.2306 | 27.59 | 2 | 40.3 | 3.5 | 16.4 | 0.9 |
| 1 −1 3 | 3.1986 | 27.87 | 2 | 45.0 | 4.3 | 20.9 | 1.5 |
| 1 1 4 | 3.1517 | 28.29 | 2 | 48.5 | 4.8 | 21.6 | 1.5 |
| 0 3 0 | 3.1039 | 28.74 | 2 | 27.8 | 1.5 | 33.3 | 3.5 |
| 1 0 4 | 3.0511 | 29.25 | 2 | 37.9 | 2.7 | 12.3 | 0.5 |
| 2 0 0 | 3.0398 | 29.36 | 2 | 36.9 | 2.6 | 16.6 | 0.8 |
| −1 2 3 | 2.9983 | 29.77 | 2 | 36.7 | 2.5 | 19.4 | 1.1 |
| 2 0 1 | 2.9966 | 29.79 | 2 | 222.1 | 90.4 | 171.2 | 87.1 |
| 2 1 0 | 2.9962 | 29.80 | 2 | 56.2 | 5.8 | 32.0 | 3.0 |
| 0 2 −3 | 2.9502 | 30.27 | 2 | 237.6 | 100.0 | 186.2 | 100.0 |
| 1 3 2 | 2.9338 | 30.44 | 2 | 214.6 | 80.6 | 174.8 | 87.2 |
| 1 2 4 | 2.9236 | 30.55 | 2 | 48.9 | 4.2 | 29.4 | 2.4 |
| −1 1 4 | 2.9159 | 30.64 | 2 | 218.0 | 82.1 | 175.3 | 86.6 |
| 1 3 0 | 2.9073 | 30.73 | 2 | 39.7 | 2.7 | 19.2 | 1.0 |
| 0 3 3 | 2.8904 | 30.91 | 2 | 41.7 | 3.0 | 13.0 | 0.5 |
| 2 1 −1 | 2.8589 | 31.26 | 2 | 48.8 | 3.9 | 35.1 | 3.3 |
| 2 0 2 | 2.8274 | 31.62 | 2 | 57.7 | 5.4 | 39.1 | 4.1 |
| 1 3 3 | 2.7630 | 32.38 | 2 | 46.3 | 3.3 | 29.9 | 2.3 |
| 2 −1 1 | 2.7238 | 32.85 | 2 | 80.0 | 9.5 | 51.7 | 6.6 |
| 1 2 −3 | 2.7036 | 33.11 | 2 | 52.5 | 4.0 | 28.1 | 1.9 |
| 2 2 0 | 2.6955 | 33.21 | 2 | 61.1 | 5.4 | 38.2 | 3.5 |
| −1 3 1 | 2.6805 | 33.40 | 2 | 223.8 | 71.8 | 133.8 | 42.9 |
| −1 2 4 | 2.6510 | 33.78 | 2 | 81.4 | 9.3 | 53.7 | 6.8 |
| 1 1 5 | 2.6380 | 33.96 | 2 | 248.1 | 85.1 | 149.5 | 52.0 |
| 2 −1 2 | 2.5646 | 34.96 | 2 | 49.0 | 3.1 | 35.6 | 2.8 |
| 2 2 −1 | 2.5640 | 34.97 | 2 | 53.2 | 3.7 | 38.7 | 3.3 |
| 1 3 4 | 2.5287 | 35.47 | 2 | 50.1 | 3.2 | 33.4 | 2.4 |
| 1 2 5 | 2.5279 | 35.48 | 2 | 15.6 | 0.3 | 38.8 | 3.2 |
| 2 2 3 | 2.5184 | 35.62 | 2 | 43.5 | 2.4 | 15.7 | 0.5 |
| 2 0 −3 | 2.4825 | 36.15 | 2 | 43.0 | 2.2 | 26.5 | 1.5 |
| 2 1 −3 | 2.3836 | 37.71 | 2 | 51.0 | 2.9 | 31.9 | 2.0 |
| 2 2 −2 | 2.3757 | 37.84 | 2 | 203.4 | 45.1 | 124.0 | 29.3 |
| 0 1 6 | 2.3514 | 38.24 | 2 | 39.3 | 1.6 | 36.2 | 2.4 |
| 0 3 −3 | 2.3368 | 38.49 | 2 | 69.7 | 5.1 | 41.8 | 3.2 |
| 1 −3 2 | 2.3341 | 38.54 | 2 | 47.7 | 2.4 | 40.7 | 3.1 |
| 1 4 2 | 2.3206 | 38.77 | 2 | 55.6 | 3.2 | 29.7 | 1.6 |
| 2 3 0 | 2.3129 | 38.91 | 2 | 46.4 | 2.2 | 28.0 | 1.4 |
| 0 4 3 | 2.2950 | 39.22 | 2 | 68.4 | 4.7 | 52.0 | 4.8 |
| 0 0 6 | 2.2913 | 39.29 | 2 | 30.4 | 0.9 | 37.6 | 2.5 |
| 0 2 6 | 2.2686 | 39.70 | 2 | 50.3 | 2.5 | 33.6 | 2.0 |
| 2 3 3 | 2.2565 | 39.92 | 2 | 48.9 | 2.3 | 24.9 | 1.1 |
| 1 4 −1 | 2.1550 | 41.89 | 2 | 22.5 | 0.4 | 38.7 | 2.4 |
| 0 3 6 | 2.0814 | 43.44 | 2 | 57.2 | 2.6 | 53.7 | 4.3 |
| 1 3 −4 | 2.0018 | 45.26 | 2 | 62.9 | 2.9 | 47.2 | 3.1 |
| 1 4 5 | 1.9949 | 45.43 | 2 | 30.7 | 0.7 | 51.2 | 3.6 |
| 3 2 2 | 1.9419 | 46.74 | 2 | 56.2 | 2.1 | 39.2 | 2.0 |
| 3 1 3 | 1.9249 | 47.18 | 2 | 43.2 | 1.2 | 58.7 | 4.5 |
| 0 4 −3 | 1.9089 | 47.60 | 2 | 37.6 | 0.9 | 43.1 | 2.4 |
| 2 −2 4 | 1.9057 | 47.68 | 2 | 173.9 | 19.6 | 185.0 | 43.4 |
| 1 5 2 | 1.8957 | 47.95 | 2 | 35.0 | 0.8 | 45.0 | 2.5 |
| −2 2 5 | 1.8938 | 48.00 | 2 | 53.4 | 1.8 | 51.4 | 3.3 |
| 0 2 −6 | 1.8936 | 48.01 | 2 | 52.0 | 1.7 | 76.3 | 7.3 |
| 2 4 4 | 1.8932 | 48.02 | 2 | 36.1 | 0.8 | 69.3 | 6.0 |
| 3 2 3 | 1.8852 | 48.23 | 2 | 43.3 | 1.2 | 84.4 | 8.9 |
| 3 0 3 | 1.8849 | 48.24 | 2 | 12.4 | 0.1 | 50.8 | 3.2 |
| −1 1 7 | 1.8737 | 48.55 | 2 | 46.1 | 1.3 | 60.1 | 4.4 |
| −3 1 2 | 1.8630 | 48.85 | 2 | 53.1 | 1.7 | 48.1 | 2.8 |
| 0 4 6 | 1.8556 | 49.05 | 2 | 194.5 | 23.0 | 195.8 | 46.4 |
| 1 0 −7 | 1.8449 | 49.36 | 2 | 33.3 | 0.7 | 73.9 | 6.5 |
| −1 2 7 | 1.8289 | 49.82 | 2 | 6.6 | 0.0 | 46.3 | 2.5 |
| −3 1 3 | 1.7838 | 51.17 | 2 | 133.5 | 9.9 | 148.2 | 24.8 |
| 3 3 3 | 1.7791 | 51.31 | 2 | 158.4 | 13.8 | 170.4 | 32.6 |
| 3 −1 3 | 1.7786 | 51.33 | 2 | 31.1 | 0.5 | 49.1 | 2.7 |
| 1 5 −1 | 1.7720 | 51.53 | 2 | 168.9 | 15.5 | 176.4 | 34.7 |
| 1 −3 5 | 1.7591 | 51.94 | 2 | 21.1 | 0.2 | 57.4 | 3.6 |
| −1 5 1 | 1.7541 | 52.10 | 2 | 67.4 | 2.4 | 29.6 | 1.0 |
| 1 1 −7 | 1.7519 | 52.17 | 2 | 185.7 | 18.2 | 194.0 | 41.1 |
| 1 5 5 | 1.7322 | 52.81 | 2 | 37.3 | 0.7 | 66.0 | 4.7 |
| −1 3 7 | 1.7248 | 53.05 | 2 | 35.0 | 0.6 | 50.9 | 2.8 |
| 3 3 4 | 1.7171 | 53.31 | 2 | 60.7 | 1.9 | 57.1 | 3.4 |
| −3 2 3 | 1.6883 | 54.29 | 2 | 60.4 | 1.8 | 91.0 | 8.5 |
| 2 −3 4 | 1.6773 | 54.68 | 2 | 40.0 | 0.8 | 79.5 | 6.4 |
| 3 3 5 | 1.6374 | 56.13 | 2 | 68.8 | 2.1 | 56.5 | 3.1 |
| 0 5 6 | 1.6372 | 56.13 | 2 | 48.6 | 1.1 | 74.8 | 5.4 |
| 3 4 3 | 1.6362 | 56.17 | 2 | 16.0 | 0.1 | 56.0 | 3.0 |
| 3 −2 3 | 1.6356 | 56.19 | 2 | 27.4 | 0.3 | 63.9 | 4.0 |
| 1 2 −7 | 1.6203 | 56.77 | 2 | 32.8 | 0.5 | 64.0 | 3.9 |
| 3 −3 0 | 1.6118 | 57.10 | 2 | 86.6 | 3.2 | 89.2 | 7.5 |
| 1 −5 2 | 1.6002 | 57.55 | 2 | 110.3 | 5.2 | 114.3 | 12.2 |
| 3 1 6 | 1.5962 | 57.71 | 2 | 106.8 | 4.8 | 117.2 | 12.8 |
| −2 4 5 | 1.5837 | 58.21 | 2 | 87.1 | 3.1 | 95.2 | 8.3 |
| 0 6 3 | 1.5824 | 58.26 | 2 | 100.9 | 4.2 | 107.8 | 10.6 |
| 1 −1 8 | 1.5792 | 58.39 | 2 | 129.3 | 6.9 | 137.8 | 17.3 |
| 2 4 7 | 1.5716 | 58.70 | 2 | 114.2 | 5.3 | 127.2 | 14.7 |
| 0 1 9 | 1.5649 | 58.98 | 2 | 69.4 | 1.9 | 60.1 | 3.2 |
| −3 3 3 | 1.5609 | 59.14 | 2 | 59.6 | 1.4 | 78.6 | 5.5 |
| 0 2 9 | 1.5594 | 59.21 | 2 | 106.2 | 4.5 | 125.0 | 14.0 |
| 3 0 6 | 1.5529 | 59.48 | 2 | 73.1 | 2.1 | 65.4 | 3.8 |
| 0 6 0 | 1.5519 | 59.52 | 2 | 80.9 | 2.6 | 99.6 | 8.8 |
| 0 3 9 | 1.5124 | 61.24 | 2 | 84.7 | 2.6 | 73.9 | 4.6 |
| 4 2 2 | 1.5007 | 61.77 | 2 | 45.0 | 0.7 | 72.1 | 4.4 |
| 3 0 −6 | 1.4853 | 62.48 | 2 | 63.2 | 1.4 | 56.5 | 2.6 |
| 3 −3 3 | 1.4832 | 62.58 | 2 | 57.6 | 1.2 | 81.4 | 5.5 |
| 2 −4 4 | 1.4766 | 62.89 | 2 | 70.9 | 1.7 | 93.0 | 7.1 |
| 1 3 −7 | 1.4759 | 62.92 | 2 | 45.9 | 0.7 | 58.0 | 2.8 |
| 0 4 −6 | 1.4751 | 62.96 | 2 | 102.4 | 3.6 | 79.8 | 5.2 |
| 4 2 −1 | 1.4709 | 63.16 | 2 | 79.4 | 2.2 | 88.7 | 6.4 |
| 2 0 −8 | 1.4681 | 63.30 | 2 | 44.9 | 0.7 | 72.1 | 4.2 |
| 2 6 4 | 1.4669 | 63.35 | 2 | 103.2 | 3.6 | 74.3 | 4.5 |
| 1 −2 8 | 1.4618 | 63.60 | 2 | 64.0 | 1.4 | 61.8 | 3.1 |
| 3 5 0 | 1.4600 | 63.69 | 2 | 75.1 | 1.9 | 92.4 | 6.9 |
| −2 2 8 | 1.4580 | 63.79 | 2 | 97.7 | 3.2 | 71.0 | 4.0 |
| 2 4 −5 | 1.4543 | 63.96 | 2 | 84.2 | 2.4 | 103.1 | 8.5 |
| 3 1 −6 | 1.4534 | 64.01 | 2 | 76.4 | 1.9 | 93.4 | 6.9 |
| 4 3 2 | 1.4465 | 64.35 | 2 | 32.2 | 0.3 | 65.5 | 3.4 |
| 0 6 6 | 1.4452 | 64.42 | 2 | 86.1 | 2.4 | 102.0 | 8.2 |
| −1 5 7 | 1.4439 | 64.48 | 2 | 74.7 | 1.8 | 98.6 | 7.7 |
| −3 4 3 | 1.4240 | 65.50 | 2 | 17.1 | 0.1 | 53.0 | 2.2 |
| −2 5 5 | 1.4239 | 65.50 | 2 | 51.2 | 0.8 | 53.2 | 2.2 |
| 4 0 −4 | 1.3676 | 68.56 | 2 | 54.2 | 0.8 | 75.5 | 4.1 |
| 4 4 2 | 1.3673 | 68.58 | 2 | 51.8 | 0.8 | 74.7 | 4.0 |
| 2 6 −2 | 1.3596 | 69.02 | 2 | 51.6 | 0.8 | 82.5 | 4.9 |
| 2 2 −8 | 1.3487 | 69.66 | 2 | 54.3 | 0.8 | 82.7 | 4.8 |

### Limits

As a test, six supercells were drawn from the harmonic phonons' own distribution of displacements, with zero-point motion. This is the rms force that the harmonic constants miss in them, as a share of the whole, at the first of 100, 300 and 600 K where it passes 40%. The test's supercell is smaller than the phonons', and has harmonic constants of its own. A large share need not shift an element's mean frequency much.

| T (K) | All atoms of S10 | Be | Si | Cl | Se |
| --- | --- | --- | --- | --- | --- |
| 300 | 40% | 27% | 29% | 46% | 42% |
| 600 | 57% | 38% | 43% | 64% | 54% |

Texture, absorption, anomalous scattering and diffuse scattering are left out. No thermal expansion could be calculated for S10, so its cell is the static one, and a warm sample's lines would shift. With the force constants interpolated between the supercell's own wave vectors, S10 has imaginary modes down to 0.10i THz, which are left out of any sum that meets them. At q = (−1/28, 1/14, 1/14) in the conventional cell's reciprocal axes, interpolation gives 0.10i THz, and a supercell that holds that wave vector gives 0.15 THz. So that mode is an artefact of the interpolation. In S10 57% of the rms force at 600 K isn't harmonic, so its values at that temperature and above are rough. For Cl in S10 46% of the rms force isn't harmonic at 300 K, so that element's motion is rough from there. No separate long-range electric term is added to the phonons, so the splitting of longitudinal from transverse optical modes is missing at Γ and rough near it.

## Local structure and the atoms' vibrations of polymorph S10

The phonons here are calculated in the learned interatomic potential that was used for the structure search.

Total scattering and X-ray absorption fine structure see distances between atoms, blurred by vibration. Neighbours tend to move together, so the blur is less than their separate motions would give. For two atoms joined by the unit vector d, the mean square relative displacement is σ² = d·U₁·d + d·U₂·d − 2⟨(d·u₁)(d·u₂)⟩, where U is an atom's own mean square displacement and the last term is summed over all the phonons with their phases.

### Polymorph S10

The phonons are the learned potential's, from a supercell of 1881 atoms and a mesh of 12×8×6 wave vectors. Distances are those of its static structure, with no thermal expansion.

#### Near contacts

Each row is a set of contacts that symmetry makes equal, in the first shell of its two elements. Two elements are listed if their shortest distance is within 1.25 times the larger of their nearest-neighbour distances. A shell ends at the widest gap in their distances that begins within 1.35 times the shortest. σ² is in Å². The last column is the share of the two atoms' separate motion at 300 K that their moving together removes.

| Pair | Length (Å) | In the primitive cell | σ² at 20 K | σ² at 100 K | σ² at 200 K | σ² at 300 K | σ² at 450 K | σ² at 600 K | Correlation |
| --- | --- | --- | --- | --- | --- | --- | --- | --- | --- |
| Be–Cl | 2.017 | 1 | 0.0044 | 0.0044 | 0.0047 | 0.0054 | 0.0068 | 0.0083 | 90% |
| Be–Cl | 2.017 | 1 | 0.0044 | 0.0044 | 0.0047 | 0.0054 | 0.0068 | 0.0083 | 91% |
| Be–Cl | 2.017 | 1 | 0.0044 | 0.0044 | 0.0047 | 0.0054 | 0.0067 | 0.0083 | 90% |
| Be–Cl | 2.018 | 1 | 0.0044 | 0.0044 | 0.0048 | 0.0054 | 0.0068 | 0.0084 | 91% |
| Be–Cl | 2.019 | 1 | 0.0044 | 0.0044 | 0.0047 | 0.0054 | 0.0068 | 0.0084 | 91% |
| Be–Cl | 2.020 | 1 | 0.0044 | 0.0044 | 0.0048 | 0.0054 | 0.0068 | 0.0084 | 90% |
| Be–Cl | 2.020 | 1 | 0.0044 | 0.0044 | 0.0048 | 0.0054 | 0.0068 | 0.0084 | 90% |
| Be–Cl | 2.020 | 1 | 0.0044 | 0.0044 | 0.0047 | 0.0054 | 0.0068 | 0.0084 | 90% |
| Be–Cl | 2.021 | 1 | 0.0044 | 0.0045 | 0.0048 | 0.0055 | 0.0069 | 0.0085 | 91% |
| Be–Cl | 2.022 | 1 | 0.0044 | 0.0045 | 0.0048 | 0.0055 | 0.0069 | 0.0085 | 91% |
| Be–Cl | 2.022 | 1 | 0.0044 | 0.0045 | 0.0048 | 0.0055 | 0.0069 | 0.0085 | 90% |
| Be–Cl | 2.023 | 1 | 0.0044 | 0.0045 | 0.0048 | 0.0055 | 0.0069 | 0.0085 | 91% |
| Be–Cl | 2.023 | 1 | 0.0044 | 0.0045 | 0.0048 | 0.0055 | 0.0069 | 0.0086 | 90% |
| Be–Cl | 2.025 | 1 | 0.0045 | 0.0045 | 0.0049 | 0.0056 | 0.0070 | 0.0087 | 90% |
| Be–Cl | 2.025 | 1 | 0.0045 | 0.0045 | 0.0049 | 0.0056 | 0.0070 | 0.0087 | 90% |
| Be–Cl | 2.025 | 1 | 0.0045 | 0.0045 | 0.0049 | 0.0056 | 0.0070 | 0.0087 | 90% |
| Be–Cl | 2.025 | 1 | 0.0045 | 0.0045 | 0.0049 | 0.0056 | 0.0070 | 0.0087 | 90% |
| Be–Cl | 2.026 | 1 | 0.0045 | 0.0045 | 0.0049 | 0.0056 | 0.0070 | 0.0087 | 88% |
| Be–Cl | 2.027 | 1 | 0.0045 | 0.0045 | 0.0049 | 0.0056 | 0.0070 | 0.0087 | 90% |
| Be–Cl | 2.027 | 1 | 0.0045 | 0.0046 | 0.0049 | 0.0056 | 0.0071 | 0.0088 | 92% |
| Be–Cl | 2.028 | 1 | 0.0045 | 0.0045 | 0.0049 | 0.0056 | 0.0071 | 0.0087 | 89% |
| Be–Cl | 2.029 | 1 | 0.0045 | 0.0045 | 0.0049 | 0.0056 | 0.0071 | 0.0088 | 90% |
| Be–Cl | 2.039 | 1 | 0.0046 | 0.0047 | 0.0051 | 0.0059 | 0.0075 | 0.0093 | 90% |
| Be–Cl | 2.039 | 1 | 0.0046 | 0.0047 | 0.0051 | 0.0059 | 0.0075 | 0.0093 | 89% |
| Si–Cl | 2.005 | 1 | 0.0018 | 0.0018 | 0.0019 | 0.0020 | 0.0025 | 0.0030 | 97% |
| Si–Cl | 2.008 | 1 | 0.0018 | 0.0018 | 0.0019 | 0.0021 | 0.0025 | 0.0030 | 97% |
| Si–Cl | 2.008 | 1 | 0.0018 | 0.0018 | 0.0019 | 0.0021 | 0.0025 | 0.0030 | 97% |
| Si–Cl | 2.011 | 1 | 0.0018 | 0.0018 | 0.0019 | 0.0021 | 0.0025 | 0.0031 | 97% |
| Si–Cl | 2.012 | 1 | 0.0018 | 0.0018 | 0.0019 | 0.0021 | 0.0025 | 0.0031 | 96% |
| Si–Cl | 2.015 | 1 | 0.0018 | 0.0018 | 0.0019 | 0.0021 | 0.0026 | 0.0031 | 97% |
| Si–Cl | 2.019 | 1 | 0.0019 | 0.0019 | 0.0019 | 0.0021 | 0.0026 | 0.0032 | 97% |
| Si–Cl | 2.027 | 1 | 0.0019 | 0.0019 | 0.0020 | 0.0022 | 0.0027 | 0.0033 | 97% |
| Se–Cl | 2.125 | 1 | 0.0016 | 0.0017 | 0.0018 | 0.0022 | 0.0029 | 0.0036 | 95% |
| Se–Cl | 2.135 | 1 | 0.0017 | 0.0017 | 0.0019 | 0.0023 | 0.0030 | 0.0038 | 97% |
| Se–Cl | 2.326 | 1 | 0.0024 | 0.0025 | 0.0031 | 0.0040 | 0.0056 | 0.0073 | 96% |
| Se–Cl | 2.344 | 1 | 0.0024 | 0.0026 | 0.0032 | 0.0042 | 0.0059 | 0.0076 | 96% |

Where a shell is narrow, a measurement sees its thermal σ² and the static variance of its lengths added together. By kind, and split at any gap of over 0.2 Å, these are:

| Pair | Contacts in the primitive cell | Mean length (Å) | Static variance (Å²) | Thermal σ² at 20 K (Å²) | At 300 K | Range of lengths (Å) | Range of σ² at 300 K |
| --- | --- | --- | --- | --- | --- | --- | --- |
| Be–Cl | 24 | 2.024 | 0.0000 | 0.0045 | 0.0055 | 2.017 to 2.039 | 0.0054 to 0.0059 |
| Si–Cl | 8 | 2.013 | 0.0000 | 0.0018 | 0.0021 | 2.005 to 2.027 | 0.0020 to 0.0022 |
| Se–Cl | 4 | 2.232 | 0.0106 | 0.0020 | 0.0032 | 2.125 to 2.344 | 0.0022 to 0.0042 |

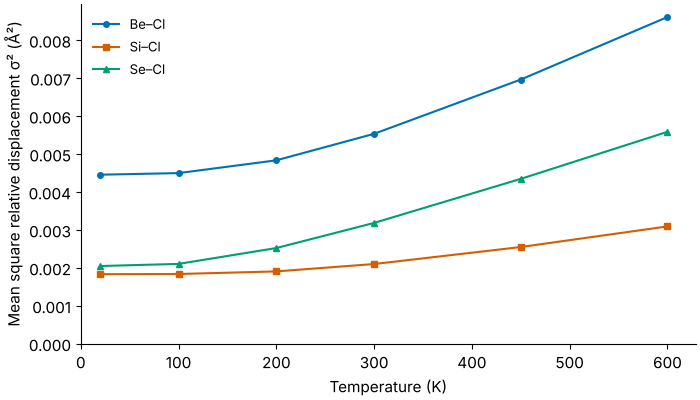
The mean σ² of each kind of near contact in S10. A stiff bond has a small value that rises slowly.

#### Pair distribution

Every pair within 13.5 Å adds a Gaussian of variance σ² at its distance. With ρᵢⱼ(r) the pairs of two elements per Å and per atom, each counted from both of its atoms, ρ the atoms per Å³ and w an element's weight, G(r) = Σ wᵢ·wⱼ·ρᵢⱼ(r)/(⟨w⟩²·r) − 4πr·ρ. Here ρ = 1/24.518. For X-rays w is taken as the atomic number, and for neutrons it is the natural element's scattering length in pymatgen's table. At 300 K, in 1/Å²:

| r (Å) | X-rays | neutrons |
| --- | --- | --- |
| 1.20 | −0.62 | −0.62 |
| 1.30 | −0.67 | −0.67 |
| 1.40 | −0.72 | −0.72 |
| 1.50 | −0.77 | −0.77 |
| 1.60 | −0.82 | −0.82 |
| 1.70 | −0.87 | −0.87 |
| 1.80 | −0.91 | −0.88 |
| 1.90 | −0.54 | 0.06 |
| 2.00 | 2.27 | 3.51 |
| 2.10 | 0.98 | 1.56 |
| 2.20 | −0.56 | −0.73 |
| 2.30 | −0.45 | −0.90 |
| 2.40 | −0.74 | −1.02 |
| 2.50 | −1.23 | −1.09 |
| 2.60 | −1.29 | −0.91 |
| 2.70 | −1.35 | −1.05 |
| 2.80 | −1.40 | −1.33 |
| 2.90 | −1.35 | −1.37 |
| 3.00 | −0.74 | −0.87 |
| 3.10 | 0.10 | −0.15 |
| 3.20 | 0.89 | 0.54 |
| 3.30 | 2.20 | 1.72 |
| 3.40 | 2.36 | 1.89 |
| 3.50 | 1.66 | 1.29 |
| 3.60 | 0.94 | 0.67 |
| 3.70 | 0.64 | 0.43 |
| 3.80 | 0.50 | 0.35 |
| 3.90 | 0.32 | 0.26 |
| 4.00 | 0.13 | 0.29 |
| 4.10 | 0.05 | 0.58 |
| 4.20 | 0.03 | 0.87 |
| 4.30 | −0.12 | 0.60 |
| 4.40 | −0.35 | −0.09 |
| 4.50 | −0.54 | −0.60 |
| 4.60 | −0.66 | −0.83 |
| 4.70 | −0.82 | −1.00 |
| 4.80 | −1.03 | −1.20 |
| 4.90 | −1.11 | −1.27 |
| 5.00 | −1.03 | −1.19 |
| 5.10 | −0.81 | −0.93 |
| 5.20 | −0.54 | −0.55 |
| 5.30 | −0.35 | −0.29 |
| 5.40 | −0.32 | −0.25 |
| 5.50 | −0.36 | −0.27 |
| 5.60 | −0.32 | −0.24 |
| 5.70 | −0.09 | −0.08 |
| 5.80 | 0.35 | 0.25 |
| 5.90 | 0.96 | 0.76 |
| 6.00 | 1.59 | 1.33 |
| 6.10 | 1.90 | 1.63 |
| 6.20 | 1.68 | 1.45 |
| 6.30 | 1.20 | 1.03 |
| 6.40 | 0.76 | 0.66 |
| 6.50 | 0.42 | 0.44 |
| 6.60 | 0.20 | 0.38 |
| 6.70 | 0.07 | 0.39 |
| 6.80 | −0.05 | 0.31 |
| 6.90 | −0.16 | 0.09 |
| 7.00 | −0.24 | −0.11 |
| 7.10 | −0.29 | −0.23 |
| 7.20 | −0.32 | −0.30 |
| 7.30 | −0.36 | −0.34 |
| 7.40 | −0.39 | −0.36 |
| 7.50 | −0.41 | −0.36 |
| 7.60 | −0.40 | −0.35 |
| 7.70 | −0.37 | −0.32 |
| 7.80 | −0.32 | −0.26 |
| 7.90 | −0.25 | −0.20 |
| 8.00 | −0.17 | −0.18 |

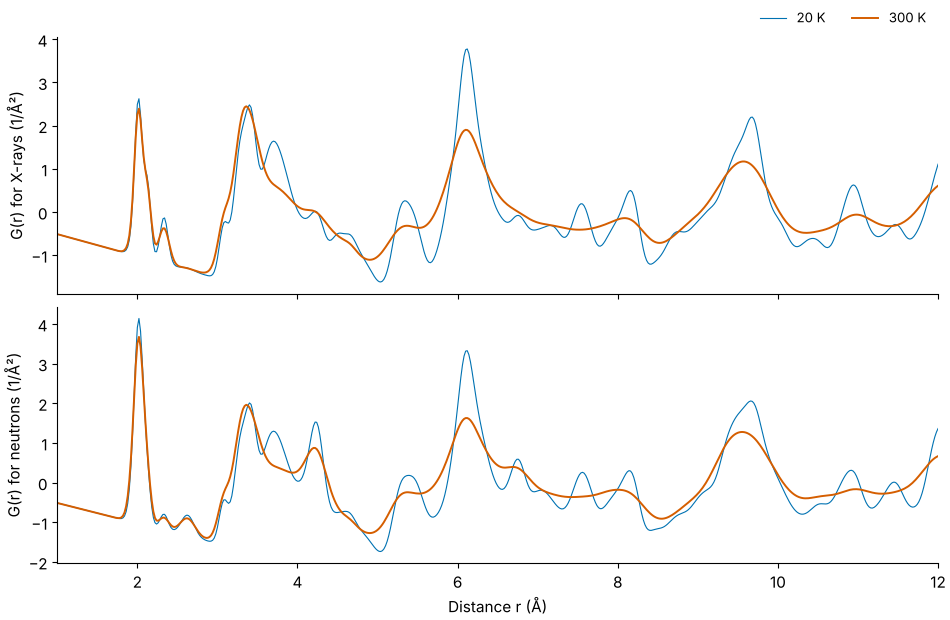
The reduced pair distribution function of S10 at 20 and 300 K, weighted for X-rays and for neutrons. The peaks' widths come from harmonic vibration alone, with no instrument's blur.

#### Kinetic energies and isotopes

An atom's kinetic energy K is half of its share of every mode's energy, and its mean force constant is its mass times its mean square angular frequency. K exceeds the classical 3kT/2 by an amount that, when hot, goes as the force constant over the mass, so among one element's sites the stiffest draws the heavy isotopes most. Modes too soft to count elsewhere are given their classical energy here. For a nominal isotope one unit heavier than the element's mean mass m, whether or not it has one, ln β = (K/kT − 3/2)/(m + 1), to first order in the mass. For the first site below at 300 K that is (57.839/25.852 − 1.5)/(9.01 + 1) = 73.64×10⁻³. Between two phases at equilibrium the difference of their 1000 ln β is the vibrational part of the fractionation, per thousand. In the heaviest elements the nucleus's size matters more.

| Element | Atoms | Nearest neighbour (Å) | K at 20 K (meV) | K at 300 K | K at 600 K | Force constant (N/m) | 1000 ln β at 300 K | At 600 K |
| --- | --- | --- | --- | --- | --- | --- | --- | --- |
| Be | 1 | 2.021 | 47.474 | 57.839 | 87.960 | 154 | 73.64 | 20.10 |
| Be | 1 | 2.017 | 47.505 | 57.866 | 87.976 | 154 | 73.75 | 20.13 |
| Be | 1 | 2.017 | 47.582 | 57.928 | 88.013 | 154 | 73.98 | 20.20 |
| Be | 1 | 2.017 | 47.625 | 57.955 | 88.030 | 155 | 74.09 | 20.23 |
| Be | 1 | 2.019 | 47.753 | 58.038 | 88.077 | 155 | 74.41 | 20.32 |
| Be | 1 | 2.020 | 47.614 | 57.936 | 88.016 | 155 | 74.02 | 20.21 |
| Si | 1 | 2.008 | 42.440 | 56.029 | 87.015 | 436 | 22.94 | 6.29 |
| Si | 1 | 2.005 | 42.311 | 55.926 | 86.952 | 433 | 22.81 | 6.25 |
| Cl | 1 | 2.020 | 17.895 | 42.594 | 79.549 | 114 | 4.05 | 1.06 |
| Cl | 1 | 2.025 | 17.801 | 42.535 | 79.515 | 112 | 3.99 | 1.04 |
| Cl | 1 | 2.017 | 17.716 | 42.556 | 79.529 | 113 | 4.01 | 1.05 |
| Cl | 1 | 2.022 | 17.560 | 42.499 | 79.498 | 111 | 3.95 | 1.03 |
| Cl | 1 | 2.326 | 13.507 | 40.977 | 78.677 | 63 | 2.33 | 0.59 |
| Cl | 1 | 2.008 | 17.261 | 43.204 | 79.916 | 136 | 4.70 | 1.25 |
| Cl | 1 | 2.135 | 16.701 | 42.343 | 79.403 | 105 | 3.78 | 0.98 |
| Cl | 1 | 2.015 | 17.248 | 43.079 | 79.842 | 131 | 4.56 | 1.21 |
| Cl | 1 | 2.020 | 17.563 | 42.567 | 79.537 | 113 | 4.02 | 1.05 |
| Cl | 1 | 2.039 | 17.633 | 42.393 | 79.435 | 107 | 3.84 | 1.00 |
| Cl | 1 | 2.018 | 17.636 | 42.523 | 79.511 | 112 | 3.97 | 1.04 |
| Cl | 1 | 2.017 | 17.467 | 42.507 | 79.504 | 111 | 3.96 | 1.03 |
| Cl | 1 | 2.012 | 17.133 | 43.096 | 79.854 | 132 | 4.58 | 1.22 |
| Cl | 1 | 2.344 | 13.058 | 40.856 | 78.615 | 60 | 2.21 | 0.56 |
| Cl | 1 | 2.027 | 17.553 | 43.022 | 79.801 | 129 | 4.50 | 1.19 |
| Cl | 1 | 2.125 | 16.890 | 42.524 | 79.502 | 111 | 3.98 | 1.03 |
| Cl | 1 | 2.023 | 17.737 | 42.547 | 79.523 | 112 | 4.00 | 1.04 |
| Cl | 1 | 2.017 | 17.704 | 42.610 | 79.560 | 115 | 4.07 | 1.06 |
| Cl | 1 | 2.026 | 17.504 | 42.484 | 79.489 | 110 | 3.93 | 1.03 |
| Cl | 1 | 2.022 | 17.650 | 42.540 | 79.521 | 112 | 3.99 | 1.04 |
| Cl | 1 | 2.019 | 17.286 | 43.063 | 79.832 | 131 | 4.55 | 1.21 |
| Cl | 1 | 2.011 | 17.430 | 43.149 | 79.881 | 134 | 4.64 | 1.23 |
| Cl | 1 | 2.008 | 17.211 | 43.201 | 79.914 | 136 | 4.69 | 1.25 |
| Cl | 1 | 2.005 | 17.558 | 43.229 | 79.929 | 137 | 4.72 | 1.26 |
| Se | 1 | 2.125 | 18.067 | 42.882 | 79.683 | 270 | 1.99 | 0.51 |

### Limits

As a test, six supercells were drawn from the harmonic phonons' own distribution of displacements, with zero-point motion. This is the rms force that the harmonic constants miss in them, as a share of the whole, at the first of 100, 300 and 600 K where it passes 40%. The test's supercell is smaller than the phonons', and has harmonic constants of its own. A large share need not shift an element's mean frequency much.

| T (K) | All atoms of S10 | Be | Si | Cl | Se |
| --- | --- | --- | --- | --- | --- |
| 300 | 40% | 27% | 29% | 46% | 42% |
| 600 | 57% | 38% | 43% | 64% | 54% |

The motion is harmonic, so the peaks are symmetric. These values have no error bar of their own. With the force constants interpolated between the supercell's own wave vectors, S10 has imaginary modes down to 0.10i THz, which are left out of any sum that meets them. At q = (−1/28, 1/14, 1/14) in the conventional cell's reciprocal axes, interpolation gives 0.10i THz, and a supercell that holds that wave vector gives 0.15 THz. So that mode is an artefact of the interpolation. In S10 57% of the rms force at 600 K isn't harmonic, so its values at that temperature and above are rough. For Cl in S10 46% of the rms force isn't harmonic at 300 K, so that element's motion is rough from there. No separate long-range electric term is added to the phonons, so the splitting of longitudinal from transverse optical modes is missing at Γ and rough near it.

## Optical properties of Be6Si2SeCl24 in polymorph S10

It is one ordered structure, in space group P1.

#### Set-up

The cell has 33 atoms, and these vectors in Å, which fix the axes x, y and z and all fractional coordinates: a₁ = (6.1394, 0.0139, 0.0095); a₂ = (1.2508, 9.5609, 0.0033); a₃ = (1.0174, 3.1839, 13.7501). The ground state is that of r²SCAN+rVV10 in VASP, at 600 eV on a 3×2×2 mesh, with 194 valence electrons.

```
       N       E                     dE             d eps       ncg     rms          rms(c)
DAV:   1    -0.242244228512E+03   -0.24224E+03   -0.58312E+00  2264   0.897E+00    0.483E+00
DAV:   2    -0.242212745140E+03    0.31483E-01   -0.17358E-01  2408   0.132E+00    0.297E+00
DAV:   3    -0.242208928190E+03    0.38169E-02   -0.90438E-02  2352   0.861E-01    0.471E-01
DAV:   4    -0.242208697323E+03    0.23087E-03   -0.13624E-02  2472   0.378E-01    0.262E-01
DAV:   5    -0.242208350898E+03    0.34642E-03   -0.28121E-03  2416   0.138E-01    0.170E-01
DAV:   6    -0.242208289442E+03    0.61456E-04   -0.39041E-04  2488   0.615E-02    0.674E-02
DAV:   7    -0.242208213959E+03    0.75483E-04   -0.18442E-04  2744   0.587E-02    0.277E-02
DAV:   8    -0.242208215313E+03   -0.13543E-05   -0.14271E-04  2432   0.318E-02    0.254E-02
DAV:   9    -0.242208210041E+03    0.52719E-05   -0.12417E-05  1600   0.132E-02
   1 F= -.24220821E+03 E0= -.24220821E+03  d E =-.338866E-11
```

Its density was then held while many empty bands were found on other meshes. ε₂ is the sum of the squared dipoles of all the vertical transitions at each energy, integrated by tetrahedra, and ε₁ follows from it by the Kramers–Kronig relation. This treats electrons and holes as independent, so it has no excitons, no local fields and no transitions that need a phonon. These are the optical run's main settings.

```
ENCUT = 600
NBANDS = 327
ISMEAR = -5
SIGMA = 0.03
METAGGA = R2SCAN
LUSE_VDW = True
BPARAM = 11.95
CPARAM = 0.0093
ICHARG = 11
LOPTICS = True
OMEGAMAX = 120
NEDOS = 12001
CSHIFT = 1e-06
```

#### Convergence

On the 4×2×1 mesh VASP's real part begins with the static tensor:

```
  frequency dependent      REAL DIELECTRIC FUNCTION (independent particle, no local field effects) density-density
     E(ev)        X           Y           Z          XY          YZ          ZX
    0.000000    3.274744    3.151543    3.222338    0.139250   -0.017499   -0.105561
```

On the 5×3×2 mesh VASP's real part begins with the static tensor:

```
  frequency dependent      REAL DIELECTRIC FUNCTION (independent particle, no local field effects) density-density
     E(ev)        X           Y           Z          XY          YZ          ZX
    0.000000    3.260453    3.146016    3.231341    0.124375   -0.010615   -0.087202
```

| Mesh | Distinct points | Bands | Complete to (eV) | Least direct gap (eV) | ε₁(0) along x | Along y | Along z | Mean |
| --- | --- | --- | --- | --- | --- | --- | --- | --- |
| 4×2×1 | 6 | 336 | 24.45 | 2.944 | 3.275 | 3.151 | 3.222 | 3.216 |
| 5×3×2 | 16 | 336 | 24.43 | 2.945 | 3.260 | 3.146 | 3.231 | 3.213 |

A run is complete up to its top band's lowest level, measured from the valence top. VASP rounds the number of bands up to suit its processors, so two meshes can have unlike numbers. The finer mesh is the one used from here on. As a check, the static limit was also summed directly from the dipoles at the mesh's points, as ε = 1 + (8π e²/V) Σ w r²/ΔE, where r² is the squared dipole as a mean over x, y and z, with e² = 14.400 eV Å, V = 806.75 Å³ and w each point's weight with its spins. That gives 3.209, against 3.213 from VASP. Up to 22 eV, where both runs are complete, this sum is 3.178 on the coarser mesh and 3.179 on the finer. The table shows how this sum and the oscillator strengths build up with the transitions' energy.

| Up to (eV) | ε₁(0) so far | Electrons' worth of strength |
| --- | --- | --- |
| 3 | 1.004 | 0.02 |
| 4 | 1.062 | 0.42 |
| 5 | 1.282 | 2.99 |
| 6 | 1.350 | 4.18 |
| 7 | 1.376 | 4.82 |
| 8 | 1.468 | 7.98 |
| 9 | 1.669 | 16.55 |
| 10 | 1.928 | 30.20 |
| 12 | 2.567 | 75.29 |
| 14 | 2.862 | 104.01 |
| 16 | 3.019 | 124.33 |
| 18 | 3.100 | 137.93 |
| 20 | 3.147 | 147.75 |
| 22 | 3.179 | 155.87 |
| 24 | 3.195 | 160.97 |
| 26 | 3.204 | 164.24 |
| 28 | 3.208 | 165.66 |
| 30 | 3.209 | 166.01 |
| all | 3.209 | 166.65 |

A complete set of bands would give about the cell's 194 electrons, so 27 are missing, all in transitions above 24.43 eV. One electron's strength at the energy ΔE adds (4π e² ħ²/mV)/ΔE² = 1.71 eV²/ΔE² to the static permittivity. So the permittivity here is too low, by at most 27 × 1.71/24.43² = 0.08, and by less as far as those transitions lie higher.

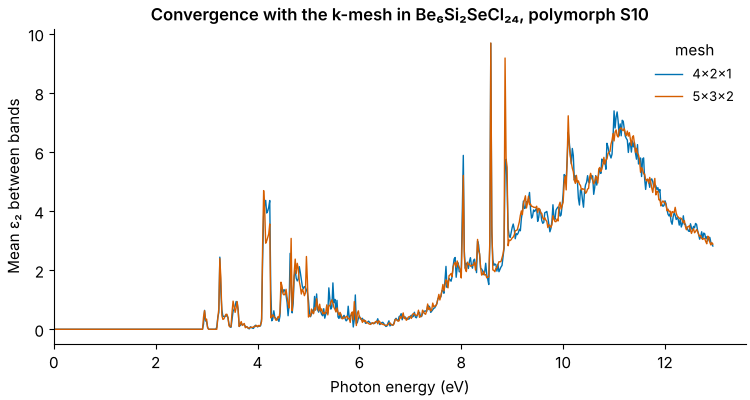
The mean ε₂ of transitions between bands on each k-mesh, as calculated, with no shift and no further smoothing.

#### The gap

The band edges were sought on the finer mesh and in a further run at the held density, at Γ and at the band edges' own points. These are VASP's levels in eV round the gap, where the edges and the least direct gap lie.

```
 k-point     1 :       0.0000    0.3333    0.5000
  band No.  band energies     occupation
     96      -0.1398      2.00000
     97       0.2256      2.00000
     98       3.1708      0.00000
     99       3.4791      0.00000
 k-point     2 :       0.5000    0.0000    0.5000
  band No.  band energies     occupation
     96      -0.0702      2.00000
     97       0.1257      2.00000
     98       3.1240      0.00000
     99       3.4137      0.00000
```

So r²SCAN+rVV10 has the valence top at (0, 0.333, 0.5) and the conduction bottom at (0.5, 0, 0.5), and its gap is 3.1240 − 0.2256 = 2.898 eV. The least direct gap is 2.945 eV, at (0, 0.333, 0.5).

A semilocal functional tends to make gaps too narrow, so the levels were calculated again in the hybrid HSE06. A gap needs fewer k-points than a spectrum does. It was run at 500 eV on a 3×2×2 mesh, with the band edges' own points added at no weight where the mesh lacks them. r²SCAN was run first with the same settings and no rVV10, to give the starting orbitals and a gap to compare with.

```
 k-point     3 :       0.0000    0.5000    0.0000
  band No.  band energies     occupation
     96      -0.1378      2.00000
     97       0.2370      2.00000
     98       3.1862      0.00000
     99       3.4896      0.00000
 k-point    10 :       0.5000    0.0000    0.5000
  band No.  band energies     occupation
     96      -0.0629      2.00000
     97       0.1334      2.00000
     98       3.1366      0.00000
     99       3.4244      0.00000
```

Its gap is 3.1366 − 0.2370 = 2.900 eV, and its least direct gap among these few points 2.949 eV. The hybrid then took these settings and cycles.

```
ENCUT = 500
NBANDS = 104
GGA = PE
LHFCALC = True
HFSCREEN = 0.20787
PRECFOCK = Fast
```

```
       N       E                     dE             d eps       ncg     rms          rms(c)
DAV:   1    -0.144341362062E+03   -0.14434E+03   -0.28296E+00  2080   0.831E+00    0.338E+00
DAV:   2    -0.144365098891E+03   -0.23737E-01   -0.16205E-01  2280   0.136E+00    0.334E+00
DAV:   3    -0.144359521268E+03    0.55776E-02   -0.10372E-02  2424   0.363E-01    0.263E+00
DAV:   4    -0.144356920123E+03    0.26011E-02   -0.51881E-03  2160   0.199E-01    0.201E+00
DAV:   5    -0.144355931693E+03    0.98843E-03   -0.18651E-03  1920   0.119E-01    0.153E+00
DAV:   6    -0.144355480432E+03    0.45126E-03   -0.68291E-04  1280   0.774E-02    0.115E+00
DAV:   7    -0.144355285106E+03    0.19533E-03   -0.40973E-04  1280   0.621E-02
   1 F= -.14435529E+03 E0= -.14435529E+03  d E =-.314540E-12
```

These are its levels at every point that was run.

```
 k-point     1 :       0.0000    0.0000    0.0000
  band No.  band energies     occupation
     96      -0.7517      2.00000
     97      -0.2221      2.00000
     98       3.5510      0.00000
     99       3.8718      0.00000
 k-point     2 :       0.3333    0.0000    0.0000
  band No.  band energies     occupation
     96      -0.6997      2.00000
     97      -0.2422      2.00000
     98       3.5216      0.00000
     99       3.8180      0.00000
 k-point     3 :       0.0000    0.5000    0.0000
  band No.  band energies     occupation
     96      -0.7520      2.00000
     97      -0.2016      2.00000
     98       3.5586      0.00000
     99       3.8696      0.00000
 k-point     4 :       0.3333    0.5000    0.0000
  band No.  band energies     occupation
     96      -0.7014      2.00000
     97      -0.2413      2.00000
     98       3.5403      0.00000
     99       3.8209      0.00000
 k-point     5 :       0.0000    0.0000    0.5000
  band No.  band energies     occupation
     96      -0.7441      2.00000
     97      -0.2176      2.00000
     98       3.5486      0.00000
     99       3.8711      0.00000
 k-point     6 :       0.3333    0.0000    0.5000
  band No.  band energies     occupation
     96      -0.6967      2.00000
     97      -0.2408      2.00000
     98       3.5201      0.00000
     99       3.8161      0.00000
 k-point     7 :       0.0000    0.5000    0.5000
  band No.  band energies     occupation
     96      -0.7468      2.00000
     97      -0.2029      2.00000
     98       3.5588      0.00000
     99       3.8685      0.00000
 k-point     8 :       0.3333    0.5000    0.5000
  band No.  band energies     occupation
     96      -0.6965      2.00000
     97      -0.2414      2.00000
     98       3.5400      0.00000
     99       3.8199      0.00000
 k-point     9 :       0.0000    0.3333    0.5000
  band No.  band energies     occupation
     96      -0.7463      2.00000
     97      -0.2065      2.00000
     98       3.5563      0.00000
     99       3.8691      0.00000
 k-point    10 :       0.5000    0.0000    0.5000
  band No.  band energies     occupation
     96      -0.6709      2.00000
     97      -0.2568      2.00000
     98       3.5134      0.00000
     99       3.8006      0.00000
```

The valence top lies at (0, 0.5, 0) and the conduction bottom at (0.5, 0, 0.5), so the gap is 3.5134 − (-0.2016) = 3.715 eV. Among these points the least direct gap is 3.760 eV, at (0, 0.5, 0). At the same settings the hybrid thus changes the gap by +0.815 eV. Those settings, with no rVV10, a lower cutoff and fewer points, take the gap from r²SCAN+rVV10's 2.898 to 2.900 eV, which no error bar here covers. Against the gap of the spectrum's own bands, HSE06's lies 3.7150 − 2.8984 = 0.8166 eV higher. Moving all their empty levels up by that puts their least direct gap at 2.945 + 0.817 = 3.76 eV.

For an error bar both were run again on a 2×2×1 mesh. First r²SCAN, then HSE06:

```
 k-point     3 :       0.0000    0.5000    0.0000
  band No.  band energies     occupation
     96      -0.1372      2.00000
     97       0.2377      2.00000
     98       3.1872      0.00000
     99       3.4908      0.00000
 k-point     6 :       0.5000    0.0000    0.5000
  band No.  band energies     occupation
     96      -0.0622      2.00000
     97       0.1340      2.00000
     98       3.1376      0.00000
     99       3.4256      0.00000
```

```
 k-point     3 :       0.0000    0.5000    0.0000
  band No.  band energies     occupation
     96      -0.7517      2.00000
     97      -0.2016      2.00000
     98       3.5597      0.00000
     99       3.8706      0.00000
 k-point     6 :       0.5000    0.0000    0.5000
  band No.  band energies     occupation
     96      -0.6709      2.00000
     97      -0.2571      2.00000
     98       3.5144      0.00000
     99       3.8016      0.00000
```

Here the gaps are 3.1376 − 0.2377 = 2.900 eV and 3.5144 − (-0.2016) = 3.716 eV, so the hybrid's change is +0.816 eV. HSE06's gaps on the two meshes differ by |3.7150 − 3.7160| = 0.0010 eV.

Heavy atoms' orbitals make up part of the band edges, so r²SCAN was also run with spinors and spin–orbit coupling, self-consistently on a 2×2×1 mesh with the band edges' own points added. Without the coupling it gave edges that are already printed above. These are the edges with it, where each level holds one electron.

```
 k-point     3 :       0.0000    0.5000    0.0000
  band No.  band energies     occupation
    191      -0.1317      1.00000
    192      -0.1317      1.00000
    193       0.2417      1.00000
    194       0.2417      1.00000
    195       3.1624      0.00000
    196       3.1624      0.00000
    197       3.5040      0.00000
    198       3.5040      0.00000
 k-point     6 :       0.5000    0.0000    0.5000
  band No.  band energies     occupation
    191      -0.0393      1.00000
    192      -0.0393      1.00000
    193       0.1429      1.00000
    194       0.1429      1.00000
    195       3.1118      0.00000
    196       3.1118      0.00000
    197       3.4414      0.00000
    198       3.4414      0.00000
```

The gap goes from 3.1376 − 0.2377 = 2.900 eV to 3.1118 − 0.2417 = 2.870 eV, a change of -0.030 eV. Added to HSE06's gap, that gives 3.69 eV. The spectrum below leaves the coupling out.

#### Which transitions are allowed

A transition's oscillator strength along an axis is f = ΔE |r|² / (ħ²/2m), with r the dipole between its two states, read from VASP's file WAVEDER. It is added up over degenerate levels, for one spin. ħ²/2m is 3.810 eV Å². Here and below, physical constants are CODATA's. V1 is the highest filled band and C1 the lowest empty one. Here a transition counts as allowed if f reaches 0.05 along some axis, as forbidden if it stays under 0.001, and as weak in between. These are the lowest at the points of the further run, among those from at most the 11 highest filled bands to at most the 7 lowest empty ones, with r²SCAN+rVV10's own energies.

At (0, 0.333, 0.5):

| ΔE (eV) | From | To | r² along x, y, z (Å²) | f along x | f along y | f along z | Kind |
| --- | --- | --- | --- | --- | --- | --- | --- |
| 2.945 | V1 (Cl p 86%) | C1 (Se p 48% and Cl p 39%) | 0.0309, 0.0216, 0.0072 | 0.0239 | 0.0167 | 0.0056 | weak |
| 3.253 | V1 (Cl p 86%) | C2 (Se p 57% and Cl p 35%) | 0.0013, 0.0609, 0.0532 | 0.0011 | 0.0520 | 0.0454 | allowed |
| 3.311 | V2 (Cl p 99%) | C1 (Se p 48% and Cl p 39%) | 0.0004, 0.0005, 0.0015 | 0.0003 | 0.0004 | 0.0013 | weak |
| 3.438 | V3 (Cl p 99%) | C1 (Se p 48% and Cl p 39%) | 0.0773, 0.0393, 0.0488 | 0.0698 | 0.0355 | 0.0440 | allowed |
| 3.520 | V4 (Cl p 96%) | C1 (Se p 48% and Cl p 39%) | 0.0032, 0.0007, 0.0061 | 0.0030 | 0.0007 | 0.0056 | weak |
| 3.553 | V5 (Cl p 93%) | C1 (Se p 48% and Cl p 39%) | 0.0151, 0.0014, 0.0040 | 0.0141 | 0.0013 | 0.0038 | weak |
| 3.619 | V2 (Cl p 99%) | C2 (Se p 57% and Cl p 35%) | 0.0625, 0.0335, 0.0651 | 0.0594 | 0.0319 | 0.0619 | allowed |
| 3.747 | V3 (Cl p 99%) | C2 (Se p 57% and Cl p 35%) | 0.0021, 0.0001, 0.0013 | 0.0020 | 0.0001 | 0.0012 | weak |
| 3.829 | V4 (Cl p 96%) | C2 (Se p 57% and Cl p 35%) | 0.0226, 0.0035, 0.0022 | 0.0227 | 0.0036 | 0.0022 | weak |
| 3.861 | V5 (Cl p 93%) | C2 (Se p 57% and Cl p 35%) | 0.0032, 0.0064, 0.0004 | 0.0032 | 0.0064 | 0.0004 | weak |
| 3.909 | V6 (Cl p 100%) | C1 (Se p 48% and Cl p 39%) | 0.0019, 0.0055, 0.0008 | 0.0019 | 0.0056 | 0.0008 | weak |
| 3.984 | V7 (Cl p 99%) | C1 (Se p 48% and Cl p 39%) | 0.0004, 0.0007, 0.0009 | 0.0004 | 0.0007 | 0.0010 | forbidden |

At (0.5, 0, 0.5):

| ΔE (eV) | From | To | r² along x, y, z (Å²) | f along x | f along y | f along z | Kind |
| --- | --- | --- | --- | --- | --- | --- | --- |
| 2.998 | V1 (Cl p 81% and Se s 12%) | C1 (Se p 50% and Cl p 38%) | 0.0367, 0.0153, 0.0104 | 0.0289 | 0.0120 | 0.0082 | weak |
| 3.194 | V2 (Cl p 99%) | C1 (Se p 50% and Cl p 38%) | 0.1012, 0.0296, 0.0318 | 0.0848 | 0.0248 | 0.0267 | allowed |
| 3.211 | V3 (Cl p 99%) | C1 (Se p 50% and Cl p 38%) | 0.0393, 0.0320, 0.0169 | 0.0331 | 0.0270 | 0.0142 | weak |
| 3.288 | V1 (Cl p 81% and Se s 12%) | C2 (Se p 57% and Cl p 34%) | 0.0012, 0.0471, 0.1013 | 0.0010 | 0.0407 | 0.0874 | allowed |
| 3.367 | V4 (Cl p 99%) | C1 (Se p 50% and Cl p 38%) | 0.0013, 0.0059, 0.0002 | 0.0011 | 0.0052 | 0.0002 | weak |
| 3.484 | V2 (Cl p 99%) | C2 (Se p 57% and Cl p 34%) | 0.0463, 0.0030, 0.0168 | 0.0423 | 0.0027 | 0.0154 | weak |
| 3.501 | V3 (Cl p 99%) | C2 (Se p 57% and Cl p 34%) | 0.1081, 0.0416, 0.0095 | 0.0994 | 0.0383 | 0.0087 | allowed |
| 3.657 | V4 (Cl p 99%) | C2 (Se p 57% and Cl p 34%) | 0.0040, 0.0068, 0.0193 | 0.0039 | 0.0066 | 0.0185 | weak |
| 3.722 | V5 (Cl p 95%) | C1 (Se p 50% and Cl p 38%) | 0.0244, 0.0003, 0.0002 | 0.0239 | 0.0003 | 0.0002 | weak |
| 3.830 | V6 (Cl p 100%) | C1 (Se p 50% and Cl p 38%) | 0.0039, 0.0110, 0.0005 | 0.0039 | 0.0111 | 0.0005 | weak |
| 3.948 | V7 (Cl p 99%) | C1 (Se p 50% and Cl p 38%) | 0.0069, 0.0001, 0.0045 | 0.0072 | 0.0001 | 0.0046 | weak |
| 3.973 | V8 (Cl p 99%) | C1 (Se p 50% and Cl p 38%) | 0.0000, 0.0142, 0.0020 | 0.0000 | 0.0148 | 0.0021 | weak |

At Γ:

| ΔE (eV) | From | To | r² along x, y, z (Å²) | f along x | f along y | f along z | Kind |
| --- | --- | --- | --- | --- | --- | --- | --- |
| 2.953 | V1 (Cl p 86%) | C1 (Se p 49% and Cl p 39%) | 0.0336, 0.0138, 0.0068 | 0.0260 | 0.0107 | 0.0053 | weak |
| 3.268 | V1 (Cl p 86%) | C2 (Se p 57% and Cl p 35%) | 0.0011, 0.0529, 0.0507 | 0.0009 | 0.0454 | 0.0435 | weak |
| 3.311 | V2 (Cl p 99%) | C1 (Se p 49% and Cl p 39%) | 0.0005, 0.0023, 0.0003 | 0.0004 | 0.0020 | 0.0003 | weak |
| 3.416 | V3 (Cl p 99%) | C1 (Se p 49% and Cl p 39%) | 0.0713, 0.0626, 0.0418 | 0.0640 | 0.0561 | 0.0375 | allowed |
| 3.476 | V4 (Cl p 98%) | C1 (Se p 49% and Cl p 39%) | 0.0025, 0.0004, 0.0117 | 0.0022 | 0.0004 | 0.0106 | weak |
| 3.552 | V5 (Cl p 91%) | C1 (Se p 49% and Cl p 39%) | 0.0171, 0.0002, 0.0020 | 0.0159 | 0.0002 | 0.0018 | weak |
| 3.626 | V2 (Cl p 99%) | C2 (Se p 57% and Cl p 35%) | 0.0623, 0.0342, 0.0631 | 0.0593 | 0.0325 | 0.0600 | allowed |
| 3.731 | V3 (Cl p 99%) | C2 (Se p 57% and Cl p 35%) | 0.0000, 0.0004, 0.0000 | 0.0000 | 0.0004 | 0.0000 | forbidden |
| 3.791 | V4 (Cl p 98%) | C2 (Se p 57% and Cl p 35%) | 0.0259, 0.0042, 0.0029 | 0.0258 | 0.0042 | 0.0029 | weak |
| 3.861 | V6 (Cl p 100%) | C1 (Se p 49% and Cl p 39%) | 0.0015, 0.0051, 0.0004 | 0.0015 | 0.0052 | 0.0004 | weak |
| 3.867 | V5 (Cl p 91%) | C2 (Se p 57% and Cl p 35%) | 0.0011, 0.0118, 0.0000 | 0.0011 | 0.0120 | 0.0000 | weak |
| 3.997 | V7 (Cl p 99%) | C1 (Se p 49% and Cl p 39%) | 0.0025, 0.0034, 0.0012 | 0.0027 | 0.0036 | 0.0013 | weak |

The lowest transition, at (0, 0.333, 0.5), goes from Cl p 86% to Se p 48% and Cl p 39%. It is weak, with f = 0.024 along x. The lowest allowed one at the points listed lies 0.249 eV higher, at (0.5, 0, 0.5).

#### The spectrum

These are rows of VASP's imaginary part, every 0.1 eV and then every 0.5, on the 5×3×2 mesh, from just under the gap, before any shift.

```
  frequency dependent IMAGINARY DIELECTRIC FUNCTION (independent particle, no local field effects) density-density
     E(ev)      X         Y         Z        XY        YZ        ZX
    2.700000    0.000000    0.000000    0.000000    0.000000    0.000000    0.000000
    2.800000    0.000000    0.000000    0.000000    0.000000    0.000000    0.000000
    2.900000    0.000000    0.000000    0.000000    0.000000    0.000000    0.000000
    3.000000    0.600731    0.323533    0.162233   -0.408227   -0.223708    0.265709
    3.100000    0.000000    0.000000    0.000000    0.000000    0.000000    0.000000
    3.200000    0.000000    0.000000    0.000000    0.000000    0.000000    0.000000
    3.300000    0.607367    0.235965    0.229213    0.324604   -0.215506   -0.320536
    3.400000    0.758439    0.393637    0.368037    0.431924   -0.331759   -0.484132
    3.500000    0.075276    0.016805    0.078246   -0.014884    0.010619   -0.065877
    3.600000    1.349292    0.550643    0.917318    0.793445   -0.629861   -0.973145
    3.700000    0.198999    0.069057    0.092538   -0.027999   -0.036837    0.067345
    3.800000    0.184038    0.028174    0.027870    0.034379    0.007065    0.063952
    3.900000    0.049198    0.120050    0.008939   -0.009624   -0.000607    0.008680
    4.000000    0.033006    0.123965    0.053287   -0.016124    0.037780    0.013189
    4.100000    4.841393    2.101698    2.245391    2.712207   -1.656167   -3.056800
    4.200000    5.306895    1.960202    2.071478    2.817813   -1.695974   -3.009162
    4.300000    0.290125    0.365326    0.616593   -0.081278    0.109019    0.314464
    4.400000    0.224224    0.514077    0.572537   -0.056872    0.190830    0.248307
    4.500000    1.022292    1.142494    1.096036    0.167235    0.182059   -0.398861
    4.600000    0.310632    1.204352    1.050452   -0.326507    0.495939    0.240486
    4.700000    1.037614    0.962445    1.000186    0.151898   -0.372395   -0.099485
    4.800000    3.199982    1.462253    2.004222    1.328242   -0.783141   -1.390924
    4.900000    1.567768    1.036490    1.101669    0.600157   -0.295353   -0.751384
    5.000000    0.161024    0.523394    0.447462   -0.130079    0.179986    0.075973
    5.100000    0.147275    0.522600    0.883670    0.027071    0.416145    0.134890
    5.200000    0.279557    0.636529    0.790397   -0.014707    0.349524    0.131014
    5.300000    0.479828    0.638171    0.755877    0.077057    0.287202    0.208714
    5.400000    0.489933    0.999737    0.933412    0.124418    0.421216    0.159134
    5.500000    0.672561    1.004701    0.673034    0.108817    0.240748   -0.000069
    5.600000    0.356519    0.696304    0.401354   -0.122926    0.176345    0.096603
    5.700000    0.314239    0.581964    0.414084   -0.099979    0.223358    0.043730
    5.800000    0.292853    0.572340    0.362036   -0.036323    0.117090   -0.043755
    5.900000    0.325591    0.737679    2.442871    0.075269    0.983474    0.079940
    6.000000    0.271800    0.342377    0.479881    0.032747    0.133318    0.038935
    6.100000    0.251937    0.248273    0.215881   -0.065979    0.078599   -0.026361
    6.200000    0.146153    0.174634    0.187337   -0.047011    0.055192   -0.042145
    6.300000    0.190204    0.228832    0.204299   -0.034544    0.029432   -0.077969
    6.400000    0.216688    0.233961    0.215313   -0.017595    0.008634   -0.086249
    6.500000    0.114267    0.104490    0.178617    0.015993   -0.013926   -0.065834
    6.600000    0.276158    0.192684    0.220235   -0.004655    0.021407   -0.130606
    6.700000    0.345585    0.399144    0.267739   -0.060182    0.014299   -0.138575
    6.800000    0.626626    0.487534    0.332323    0.172811    0.100418   -0.138909
    6.900000    0.538370    0.502680    0.370377   -0.083725    0.022460   -0.190102
    7.000000    0.269041    0.495061    0.440779   -0.007915    0.003035    0.023095
    7.100000    0.436044    0.613041    0.424113   -0.034459   -0.000988    0.040056
    7.200000    0.535581    0.376491    0.361905    0.077665    0.022133    0.059395
    7.300000    0.506166    0.458669    0.553394   -0.023883   -0.038663    0.126579
    7.400000    0.724873    0.462889    0.622976   -0.214684   -0.073740    0.096313
    7.500000    0.590708    0.732856    0.880924   -0.157028    0.239613    0.113851
    7.600000    1.153691    1.193544    1.192884    0.075616    0.210656    0.122635
    7.700000    1.386771    2.438810    1.331708    0.030704    0.443743   -0.093701
    7.800000    1.951631    2.237825    1.696156    0.276982    0.020045    0.063272
    7.900000    2.389244    2.043839    1.759571    0.080258   -0.195307    0.303153
    8.000000    1.720652    1.792037    1.464643   -0.227039   -0.089276    0.125925
    8.100000    1.954177    1.981684    1.627710   -0.019283   -0.138742   -0.199562
    8.200000    2.092524    2.401440    1.913582   -0.257028   -0.213838   -0.122101
    8.300000    1.857940    2.044390    1.967605   -0.134834   -0.212806   -0.068661
    8.400000    2.018946    1.704409    1.665148   -0.114799   -0.118437   -0.229337
    8.500000    1.692777    1.844954    1.664900    0.034188   -0.095389   -0.204094
    8.600000    2.218245    2.016835    1.946737   -0.176633    0.053017   -0.186073
    8.700000    2.112937    2.085740    2.026938   -0.059961    0.066093   -0.144504
    8.800000    2.499631    2.289203    2.435606    0.054050    0.078066   -0.023143
    8.900000    6.232494    3.264497    9.406053   -1.187621   -1.537064    4.903690
    9.000000    3.131293    2.698879    3.408442    0.407836    0.200943    0.565681
    9.100000    3.222405    2.964365    3.878463    0.373856    0.213543    0.706350
    9.200000    3.903457    3.087502    4.374029    0.558146   -0.005464    0.692618
    9.300000    3.766372    3.736390    5.302239    0.220783    0.376153    0.910564
    9.400000    4.073994    3.158329    5.089177    0.357824    0.444108    0.719939
    9.500000    3.709071    3.519116    4.551322   -0.007227    0.164221    0.356787
    9.600000    3.688110    3.417522    4.253732   -0.112949    0.207983    0.042241
    9.700000    3.270430    2.954716    3.785030    0.062535   -0.015050    0.113773
    9.800000    4.235736    3.070216    4.441249    0.043365    0.178784    0.203368
    9.900000    3.979015    2.930509    3.998585    0.076953    0.321681    0.021263
   10.000000    4.335897    3.682831    4.635486    0.099242   -0.108391    0.381124
   10.100000    5.098648    6.933565   10.670610   -0.004368   -0.015765    0.544139
   10.200000    5.200498    3.830283    5.604161    0.181144    0.279166    0.588562
   10.300000    5.073601    4.779259    5.282499    0.591882    0.327172    0.439589
   10.400000    4.252798    4.701292    5.308821    0.460068    0.210549    0.778007
   10.500000    3.872969    4.697833    5.476180    0.178215    0.080444    0.762129
   10.600000    4.284625    4.872322    5.595110    0.239477    0.241729    0.938338
   10.700000    4.986257    4.758875    6.466101    0.384883    0.465795    1.398158
   10.800000    6.027081    5.045101    6.589766    0.010665    0.776669    0.630943
   10.900000    5.853829    5.426833    6.618984   -0.127275    0.626542    0.706504
   11.000000    6.017945    6.483345    6.297252   -0.074612    0.662129    0.043234
   11.100000    6.564859    6.991496    6.601217   -0.624491    0.145819   -0.408309
   11.200000    6.508334    7.567206    6.298720   -0.646391   -0.114164   -0.496090
   11.300000    6.939588    7.214195    6.075649   -0.220050   -0.256678   -0.588163
   11.400000    6.443275    6.462658    6.398003    0.018184    0.278875   -0.043228
   11.500000    6.277272    6.000778    5.105030   -0.165718   -0.060429   -0.141284
   11.600000    5.397125    5.806797    4.729791   -0.086967   -0.317600   -0.446705
   11.700000    5.362423    5.237119    4.961677   -0.040875    0.086250   -0.337222
   11.800000    5.400446    5.035089    5.076804   -0.018448   -0.141088   -0.728629
   11.900000    4.413781    4.307772    4.473184   -0.150225   -0.205118   -0.227835
   12.000000    4.518534    4.213552    4.161520   -0.209041    0.054847   -0.102158
   12.100000    4.001617    4.029144    4.117377   -0.109864   -0.130747   -0.088707
   12.200000    4.088174    4.200056    4.291653    0.016116    0.037850    0.112823
   12.300000    3.819154    3.965908    3.462331   -0.185458   -0.032486   -0.059616
   12.400000    3.389196    3.711368    3.311452   -0.177696   -0.166447   -0.010676
   12.500000    3.363118    3.654061    3.119339   -0.166764   -0.048582   -0.212854
   12.600000    3.293999    3.745686    3.099398   -0.306655    0.024759   -0.123681
   12.700000    2.975330    3.503238    3.062886   -0.012564    0.020062   -0.018240
   12.800000    2.924771    3.311026    2.716784   -0.201210   -0.103017   -0.035495
   12.900000    2.788885    3.083876    2.592964   -0.205615   -0.000593   -0.055973
   13.000000    2.545215    3.129391    2.674057   -0.088407   -0.113511    0.040804
   13.500000    2.430466    2.688334    2.302563   -0.056130   -0.014456   -0.015926
   14.000000    2.432631    2.464359    2.427137   -0.046931    0.011081    0.049568
   14.500000    2.075361    2.011299    2.020536   -0.031362   -0.095993   -0.013190
   15.000000    1.865255    1.740773    1.584305    0.017703   -0.134496   -0.079681
   15.500000    1.650939    1.529573    1.450318    0.045241   -0.129775   -0.141975
   16.000000    1.524330    1.442004    1.287755   -0.000368   -0.058834   -0.151997
   16.500000    1.222005    1.264550    1.117419    0.001418   -0.029847    0.017086
   17.000000    1.122989    1.001169    1.138586   -0.005366   -0.004121    0.062537
   17.500000    0.914810    0.922244    1.027086   -0.028554    0.017283    0.050568
   18.000000    0.894928    0.818561    0.813496   -0.011192   -0.018324   -0.017934
   18.500000    0.708266    0.768822    0.796356    0.050359   -0.013692    0.025323
   19.000000    0.742789    0.714439    0.706407   -0.004026    0.003030    0.008810
   19.500000    0.625535    0.648430    0.695197   -0.003303   -0.013948   -0.006446
   20.000000    0.588920    0.635416    0.566333   -0.013830    0.002708   -0.002540
   20.500000    0.547436    0.654688    0.538821   -0.028296    0.003083    0.005664
   21.000000    0.545622    0.590053    0.517378   -0.051006    0.015062   -0.025467
   21.500000    0.492506    0.461759    0.456615   -0.013051   -0.014141   -0.028977
   22.000000    0.437714    0.432326    0.370610    0.007770   -0.020926   -0.021202
   22.500000    0.333883    0.334364    0.312087   -0.003312   -0.007472   -0.025900
   23.000000    0.319005    0.291628    0.258891    0.006182   -0.013828   -0.015630
   23.500000    0.251326    0.255834    0.234901    0.006322   -0.016487   -0.030697
   24.000000    0.221139    0.228879    0.202032   -0.001801   -0.005382   -0.010530
```

Every transition under 30 eV was moved up by the 0.817 eV that brings the gap to HSE06's, with its dipole kept, and ε₁ was found again. That takes the mean static permittivity from 3.21 to 3.03, with principal values from 2.90 to 3.16.

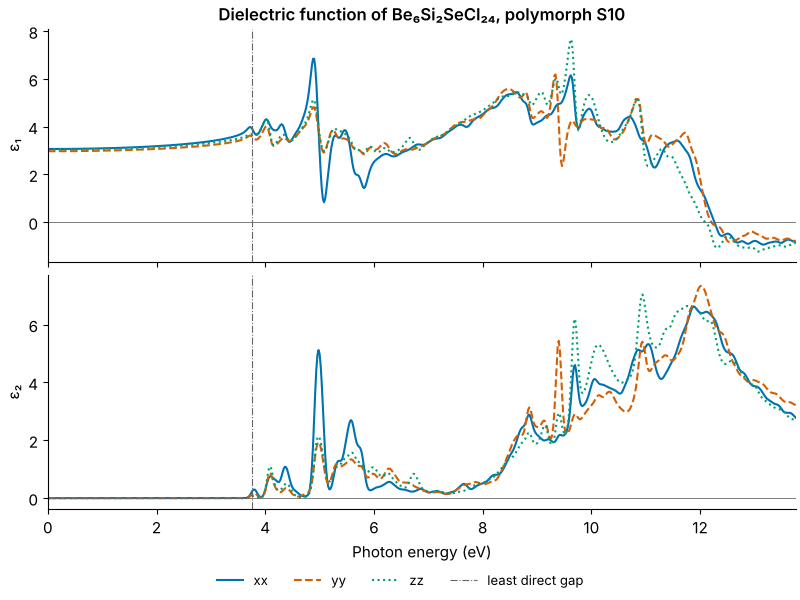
The real (top) and imaginary (bottom) diagonal parts of the dielectric tensor from independent transitions in r²SCAN+rVV10, moved up by 0.82 eV to HSE06's gap, smoothed by 0.05 eV.

The table gives the tensor that results, in the axes above, each value as a mean over 0.02 eV. The complex index is n + ik = √ε, the absorption coefficient is α = 4πk/λ, and the reflectance face on is |(√ε − 1)/(√ε + 1)|². In the table n, k and α are those of the mean of the tensor's diagonal, and R is the mean over its three principal polarisations.

| Energy (eV) | ε₁ xx | ε₁ yy | ε₁ zz | ε₁ xy | ε₁ xz | ε₁ yz | ε₂ xx | ε₂ yy | ε₂ zz | ε₂ xy | ε₂ xz | ε₂ yz | n | k | α (1/µm) | R (%) |
| --- | --- | --- | --- | --- | --- | --- | --- | --- | --- | --- | --- | --- | --- | --- | --- | --- |
| 0.0 | 3.07 | 2.97 | 3.05 | 0.10 | -0.07 | -0.01 | 0.00 | 0.00 | 0.00 | 0.00 | 0.00 | 0.00 | 1.741 | 0.000 | 0.00 | 7.3 |
| 0.5 | 3.07 | 2.98 | 3.06 | 0.10 | -0.07 | -0.01 | 0.00 | 0.00 | 0.00 | 0.00 | 0.00 | 0.00 | 1.742 | 0.000 | 0.00 | 7.3 |
| 1.0 | 3.09 | 3.00 | 3.07 | 0.11 | -0.07 | -0.01 | 0.00 | 0.00 | 0.00 | 0.00 | 0.00 | 0.00 | 1.748 | 0.000 | 0.00 | 7.4 |
| 1.5 | 3.13 | 3.02 | 3.10 | 0.11 | -0.08 | -0.01 | 0.00 | 0.00 | 0.00 | 0.00 | 0.00 | 0.00 | 1.757 | 0.000 | 0.00 | 7.5 |
| 2.0 | 3.19 | 3.07 | 3.15 | 0.12 | -0.09 | -0.01 | 0.00 | 0.00 | 0.00 | 0.00 | 0.00 | 0.00 | 1.771 | 0.000 | 0.00 | 7.7 |
| 2.5 | 3.27 | 3.13 | 3.22 | 0.14 | -0.11 | -0.02 | 0.00 | 0.00 | 0.00 | 0.00 | 0.00 | 0.00 | 1.791 | 0.000 | 0.00 | 8.0 |
| 2.8 | 3.34 | 3.19 | 3.28 | 0.16 | -0.12 | -0.02 | 0.00 | 0.00 | 0.00 | 0.00 | 0.00 | 0.00 | 1.807 | 0.000 | 0.00 | 8.3 |
| 2.9 | 3.37 | 3.21 | 3.30 | 0.16 | -0.13 | -0.03 | 0.00 | 0.00 | 0.00 | 0.00 | 0.00 | 0.00 | 1.814 | 0.000 | 0.00 | 8.4 |
| 3.0 | 3.40 | 3.23 | 3.32 | 0.17 | -0.14 | -0.03 | 0.00 | 0.00 | 0.00 | 0.00 | 0.00 | 0.00 | 1.821 | 0.000 | 0.00 | 8.5 |
| 3.1 | 3.43 | 3.26 | 3.35 | 0.17 | -0.15 | -0.03 | 0.00 | 0.00 | 0.00 | 0.00 | 0.00 | 0.00 | 1.829 | 0.000 | 0.00 | 8.6 |
| 3.2 | 3.47 | 3.28 | 3.38 | 0.18 | -0.15 | -0.04 | 0.00 | 0.00 | 0.00 | 0.00 | 0.00 | 0.00 | 1.838 | 0.000 | 0.00 | 8.7 |
| 3.3 | 3.52 | 3.32 | 3.41 | 0.19 | -0.16 | -0.04 | 0.00 | 0.00 | 0.00 | 0.00 | 0.00 | 0.00 | 1.848 | 0.000 | 0.00 | 8.9 |
| 3.4 | 3.57 | 3.36 | 3.45 | 0.20 | -0.18 | -0.05 | 0.00 | 0.00 | 0.00 | 0.00 | 0.00 | 0.00 | 1.860 | 0.000 | 0.00 | 9.0 |
| 3.5 | 3.64 | 3.40 | 3.50 | 0.20 | -0.19 | -0.06 | 0.00 | 0.00 | 0.00 | 0.00 | 0.00 | 0.00 | 1.875 | 0.000 | 0.00 | 9.2 |
| 3.6 | 3.74 | 3.47 | 3.56 | 0.20 | -0.20 | -0.07 | 0.00 | 0.00 | 0.00 | 0.00 | 0.00 | 0.00 | 1.895 | 0.000 | 0.00 | 9.5 |
| 3.7 | 3.95 | 3.61 | 3.66 | 0.13 | -0.16 | -0.13 | 0.00 | 0.00 | 0.00 | 0.00 | 0.00 | 0.00 | 1.934 | 0.000 | 0.00 | 10.1 |
| 3.8 | 3.50 | 3.34 | 3.61 | 0.59 | -0.47 | 0.09 | 0.52 | 0.28 | 0.14 | -0.35 | 0.23 | -0.20 | 1.869 | 0.084 | 3.24 | 9.5 |
| 3.9 | 3.82 | 3.57 | 3.79 | 0.54 | -0.47 | 0.04 | 0.00 | 0.00 | 0.00 | 0.00 | 0.00 | 0.00 | 1.930 | 0.000 | 0.00 | 10.0 |
| 4.0 | 4.36 | 3.96 | 4.22 | 0.70 | -0.67 | 0.06 | 0.00 | 0.00 | 0.00 | 0.00 | 0.00 | 0.00 | 2.045 | 0.000 | 0.00 | 11.6 |
| 4.1 | 3.66 | 2.51 | 2.46 | 0.26 | -0.29 | -1.13 | 0.69 | 1.47 | 2.39 | 0.21 | -0.53 | 1.39 | 1.751 | 0.433 | 17.99 | 13.0 |
| 4.2 | 3.83 | 3.33 | 3.42 | 0.31 | -0.33 | -0.32 | 0.77 | 0.40 | 0.35 | 0.43 | -0.47 | -0.33 | 1.882 | 0.135 | 5.73 | 9.7 |
| 4.3 | 4.68 | 3.60 | 3.84 | 0.71 | -0.69 | -0.38 | 0.30 | 0.06 | 0.18 | 0.05 | -0.20 | -0.03 | 2.010 | 0.044 | 1.93 | 11.1 |
| 4.4 | 3.56 | 3.53 | 3.70 | 0.20 | -0.15 | -0.22 | 1.19 | 0.42 | 0.67 | 0.63 | -0.76 | -0.44 | 1.907 | 0.199 | 8.88 | 10.7 |
| 4.5 | 3.59 | 3.44 | 3.42 | 0.09 | -0.03 | 0.05 | 0.26 | 0.17 | 0.29 | -0.10 | 0.18 | -0.17 | 1.867 | 0.064 | 2.91 | 9.2 |
| 4.6 | 3.87 | 3.69 | 3.70 | 0.41 | -0.33 | -0.08 | 0.19 | 0.03 | 0.04 | 0.02 | 0.07 | 0.00 | 1.938 | 0.022 | 1.01 | 10.2 |
| 4.7 | 4.37 | 3.94 | 4.00 | 0.59 | -0.57 | -0.20 | 0.05 | 0.14 | 0.01 | -0.02 | 0.01 | -0.01 | 2.026 | 0.017 | 0.79 | 11.4 |
| 4.8 | 5.15 | 4.22 | 4.42 | 1.01 | -1.01 | -0.43 | 0.06 | 0.22 | 0.09 | -0.05 | 0.03 | 0.03 | 2.144 | 0.029 | 1.41 | 12.9 |
| 4.9 | 9.25 | 5.66 | 6.15 | 3.31 | -3.53 | -1.90 | 1.02 | 0.57 | 0.53 | 0.55 | -0.62 | -0.29 | 2.652 | 0.133 | 6.60 | 17.9 |
| 5.0 | 3.05 | 3.56 | 3.65 | -0.36 | 0.58 | 0.47 | 5.10 | 1.92 | 2.01 | 2.75 | -2.96 | -1.63 | 1.998 | 0.754 | 38.20 | 18.9 |
| 5.1 | 0.86 | 2.86 | 3.03 | -1.56 | 1.92 | 1.18 | 0.24 | 0.47 | 0.59 | -0.09 | 0.26 | 0.16 | 1.507 | 0.144 | 7.45 | 39.5 |
| 5.2 | 2.94 | 3.79 | 3.67 | -0.44 | 0.44 | 0.52 | 0.13 | 0.43 | 0.43 | -0.05 | 0.15 | 0.16 | 1.864 | 0.089 | 4.67 | 9.1 |
| 5.3 | 3.47 | 3.49 | 3.81 | -0.45 | -0.01 | 0.13 | 1.45 | 1.47 | 1.34 | 0.45 | -0.54 | 0.22 | 1.931 | 0.368 | 19.78 | 11.9 |
| 5.4 | 2.88 | 3.53 | 3.78 | -0.19 | 0.36 | 0.24 | 0.92 | 1.15 | 1.08 | -0.24 | 0.04 | 0.28 | 1.864 | 0.281 | 15.41 | 9.9 |
| 5.5 | 2.80 | 3.19 | 3.18 | -0.22 | 0.50 | -0.08 | 0.49 | 0.84 | 0.81 | -0.18 | 0.24 | -0.06 | 1.759 | 0.202 | 11.28 | 8.0 |
| 5.6 | 2.25 | 3.20 | 3.41 | -0.58 | 0.83 | 0.57 | 3.20 | 1.56 | 1.84 | 1.27 | -1.50 | -0.80 | 1.822 | 0.604 | 34.29 | 15.6 |
| 5.7 | 2.07 | 3.07 | 3.08 | -0.56 | 0.73 | 0.65 | 1.65 | 1.18 | 1.19 | 0.53 | -0.76 | -0.30 | 1.701 | 0.394 | 22.75 | 11.1 |
| 5.8 | 0.22 | 2.41 | 2.25 | -1.71 | 2.01 | 1.45 | 1.61 | 1.35 | 1.26 | 0.62 | -0.83 | -0.33 | 1.374 | 0.512 | 30.09 | 22.1 |
| 5.9 | 2.03 | 3.09 | 3.17 | -0.57 | 0.94 | 0.83 | 0.23 | 0.60 | 0.85 | -0.02 | 0.12 | 0.31 | 1.671 | 0.168 | 10.02 | 6.9 |
| 6.0 | 2.54 | 2.89 | 2.85 | -0.40 | 0.70 | 0.25 | 0.29 | 0.82 | 1.18 | 0.08 | 0.12 | 0.56 | 1.676 | 0.228 | 13.85 | 7.2 |
| 6.1 | 2.73 | 3.10 | 2.85 | -0.36 | 0.56 | 0.22 | 0.33 | 0.57 | 0.69 | 0.01 | 0.19 | 0.24 | 1.708 | 0.155 | 9.58 | 7.1 |
| 6.2 | 2.82 | 3.37 | 3.17 | -0.46 | 0.37 | 0.20 | 0.37 | 0.63 | 0.62 | 0.18 | 0.11 | 0.24 | 1.772 | 0.152 | 9.57 | 8.1 |
| 6.3 | 2.76 | 2.87 | 2.81 | -0.42 | 0.27 | 0.07 | 0.62 | 1.05 | 0.92 | 0.12 | 0.15 | 0.29 | 1.696 | 0.254 | 16.24 | 7.6 |
| 6.4 | 2.74 | 2.76 | 2.95 | -0.40 | 0.34 | 0.03 | 0.43 | 0.69 | 0.55 | -0.05 | 0.13 | 0.21 | 1.686 | 0.165 | 10.68 | 6.9 |
| 6.5 | 2.93 | 3.03 | 3.10 | -0.39 | 0.23 | 0.04 | 0.26 | 0.49 | 0.36 | -0.04 | 0.05 | 0.19 | 1.742 | 0.106 | 6.99 | 7.5 |
| 6.6 | 2.96 | 3.03 | 3.34 | -0.18 | 0.26 | 0.08 | 0.27 | 0.48 | 0.32 | -0.05 | -0.03 | 0.09 | 1.766 | 0.101 | 6.74 | 7.8 |
| 6.7 | 3.14 | 2.97 | 3.85 | -0.17 | 0.27 | 0.21 | 0.18 | 0.36 | 0.74 | 0.01 | 0.03 | 0.31 | 1.826 | 0.117 | 7.96 | 8.7 |
| 6.8 | 3.31 | 3.10 | 2.93 | -0.27 | 0.16 | -0.23 | 0.32 | 0.50 | 0.95 | 0.08 | 0.14 | 0.39 | 1.772 | 0.165 | 11.39 | 8.4 |
| 6.9 | 3.23 | 3.26 | 3.19 | -0.30 | 0.22 | -0.13 | 0.38 | 0.27 | 0.29 | -0.04 | -0.11 | 0.09 | 1.799 | 0.087 | 6.06 | 8.2 |
| 7.0 | 3.33 | 3.33 | 3.33 | -0.19 | 0.21 | -0.02 | 0.15 | 0.18 | 0.23 | -0.05 | -0.05 | 0.04 | 1.826 | 0.052 | 3.66 | 8.6 |
| 7.1 | 3.47 | 3.54 | 3.54 | -0.15 | 0.23 | -0.05 | 0.21 | 0.18 | 0.19 | -0.04 | -0.10 | 0.03 | 1.875 | 0.051 | 3.67 | 9.3 |
| 7.2 | 3.52 | 3.61 | 3.61 | -0.15 | 0.27 | -0.04 | 0.29 | 0.24 | 0.31 | -0.04 | -0.16 | 0.02 | 1.894 | 0.074 | 5.42 | 9.6 |
| 7.3 | 3.64 | 3.68 | 3.71 | -0.15 | 0.28 | -0.01 | 0.14 | 0.13 | 0.19 | 0.01 | -0.07 | -0.01 | 1.918 | 0.040 | 2.98 | 9.9 |
| 7.4 | 3.86 | 3.90 | 3.88 | -0.18 | 0.26 | 0.03 | 0.25 | 0.16 | 0.22 | 0.03 | -0.12 | 0.00 | 1.971 | 0.054 | 4.02 | 10.7 |
| 7.5 | 4.07 | 4.18 | 4.09 | -0.18 | 0.25 | 0.02 | 0.21 | 0.23 | 0.18 | -0.03 | -0.09 | 0.02 | 2.029 | 0.050 | 3.81 | 11.6 |
| 7.6 | 4.18 | 4.22 | 4.20 | -0.06 | 0.34 | 0.04 | 0.39 | 0.33 | 0.21 | 0.05 | -0.09 | 0.05 | 2.050 | 0.076 | 5.85 | 11.9 |
| 7.7 | 3.83 | 4.14 | 4.34 | -0.27 | 0.39 | -0.06 | 0.41 | 0.45 | 0.24 | 0.02 | -0.08 | 0.00 | 2.028 | 0.090 | 7.06 | 11.6 |
| 7.8 | 4.21 | 4.25 | 4.48 | -0.24 | 0.44 | 0.12 | 0.29 | 0.55 | 0.44 | 0.06 | 0.00 | -0.10 | 2.080 | 0.103 | 8.18 | 12.4 |
| 7.9 | 4.34 | 4.28 | 4.54 | -0.23 | 0.47 | 0.01 | 0.48 | 0.60 | 0.47 | 0.02 | 0.03 | 0.04 | 2.099 | 0.123 | 9.85 | 12.7 |
| 8.0 | 4.50 | 4.43 | 4.49 | -0.24 | 0.46 | 0.06 | 0.46 | 0.36 | 0.41 | 0.01 | 0.08 | -0.02 | 2.117 | 0.097 | 7.85 | 12.9 |
| 8.1 | 4.71 | 4.64 | 4.79 | -0.33 | 0.41 | 0.05 | 0.52 | 0.48 | 0.58 | -0.01 | 0.14 | -0.02 | 2.174 | 0.121 | 9.93 | 13.8 |
| 8.2 | 4.75 | 4.80 | 4.98 | -0.14 | 0.20 | 0.17 | 0.76 | 0.64 | 0.73 | -0.28 | 0.17 | -0.14 | 2.207 | 0.161 | 13.35 | 14.4 |
| 8.3 | 4.89 | 5.29 | 5.15 | -0.15 | 0.32 | 0.27 | 0.70 | 0.76 | 0.91 | -0.13 | 0.08 | 0.15 | 2.268 | 0.174 | 14.67 | 15.3 |
| 8.4 | 5.19 | 5.55 | 5.25 | 0.01 | 0.33 | 0.08 | 0.98 | 1.10 | 0.96 | -0.11 | 0.07 | 0.10 | 2.318 | 0.219 | 18.67 | 16.1 |
| 8.5 | 5.29 | 5.86 | 5.28 | -0.21 | 0.29 | -0.07 | 1.66 | 1.52 | 1.38 | 0.13 | 0.19 | 0.20 | 2.362 | 0.322 | 27.72 | 17.2 |
| 8.6 | 5.41 | 5.42 | 5.40 | -0.11 | 0.43 | -0.31 | 1.84 | 2.14 | 1.56 | 0.16 | 0.16 | 0.16 | 2.359 | 0.392 | 34.16 | 17.5 |
| 8.7 | 5.21 | 5.06 | 5.35 | -0.43 | 0.30 | -0.22 | 2.59 | 2.20 | 1.92 | 0.00 | 0.39 | -0.34 | 2.332 | 0.480 | 42.31 | 17.7 |
| 8.8 | 4.97 | 5.71 | 5.36 | -1.17 | 0.72 | -0.34 | 2.04 | 2.07 | 1.81 | -0.19 | 0.03 | -0.13 | 2.350 | 0.420 | 37.47 | 17.4 |
| 8.9 | 3.80 | 3.90 | 4.62 | 0.92 | -0.59 | 1.03 | 2.04 | 2.27 | 1.77 | -0.04 | -0.21 | -0.22 | 2.084 | 0.486 | 43.86 | 14.9 |
| 9.0 | 4.14 | 4.46 | 5.29 | 0.03 | 0.13 | 0.62 | 2.08 | 2.47 | 1.86 | -0.18 | -0.07 | -0.14 | 2.206 | 0.484 | 44.17 | 16.2 |
| 9.1 | 4.16 | 4.85 | 5.81 | 0.27 | 0.28 | 1.23 | 1.89 | 2.31 | 1.95 | -0.18 | -0.09 | -0.02 | 2.268 | 0.452 | 41.74 | 16.6 |
| 9.2 | 4.49 | 3.88 | 4.45 | -0.04 | 0.18 | -0.12 | 2.16 | 1.96 | 1.99 | -0.08 | -0.17 | -0.07 | 2.122 | 0.480 | 44.78 | 14.9 |
| 9.3 | 4.51 | 5.45 | 5.67 | -0.21 | 0.37 | 0.87 | 1.87 | 1.92 | 1.71 | 0.03 | -0.16 | -0.08 | 2.316 | 0.396 | 37.32 | 16.9 |
| 9.4 | 5.01 | 3.30 | 5.39 | 0.30 | 0.89 | -0.48 | 2.77 | 16.77 | 6.37 | -3.22 | -1.93 | 8.21 | 2.677 | 1.613 | 153.72 | 29.2 |
| 9.5 | 5.29 | 3.19 | 5.76 | 0.32 | 1.27 | -0.78 | 2.01 | 2.06 | 2.14 | -0.04 | -0.14 | 0.10 | 2.227 | 0.464 | 44.69 | 16.4 |
| 9.6 | 5.98 | 4.10 | 7.28 | 0.08 | 1.80 | -0.65 | 2.33 | 2.22 | 2.39 | 0.04 | 0.07 | 0.15 | 2.452 | 0.472 | 45.92 | 19.0 |
| 9.7 | 3.07 | 3.76 | 2.72 | 1.32 | -1.49 | 0.85 | 5.73 | 3.26 | 8.21 | -1.00 | 4.01 | -1.23 | 2.207 | 1.299 | 127.70 | 26.0 |
| 9.8 | 4.30 | 4.22 | 4.36 | 0.71 | -0.32 | 0.31 | 3.06 | 2.59 | 3.48 | 0.34 | 0.52 | 0.25 | 2.186 | 0.696 | 69.17 | 17.8 |
| 9.9 | 4.59 | 4.27 | 5.25 | 0.43 | 0.09 | 0.26 | 3.29 | 3.04 | 3.72 | 0.37 | 0.60 | 0.08 | 2.289 | 0.732 | 73.42 | 19.2 |
| 10.0 | 4.89 | 4.20 | 5.18 | 0.29 | -0.07 | 0.17 | 3.89 | 3.32 | 4.75 | 0.53 | 0.80 | -0.11 | 2.342 | 0.851 | 86.25 | 21.1 |
| 10.1 | 3.84 | 4.32 | 4.43 | -0.36 | 0.04 | 0.39 | 3.82 | 3.48 | 5.09 | 0.34 | 0.66 | 0.27 | 2.246 | 0.920 | 94.19 | 21.1 |
| 10.2 | 4.00 | 3.81 | 3.76 | -0.34 | -0.29 | 0.04 | 3.99 | 3.27 | 5.22 | 0.39 | 0.76 | 0.42 | 2.183 | 0.953 | 98.50 | 21.0 |
| 10.3 | 3.78 | 3.84 | 3.34 | -0.22 | -0.50 | -0.11 | 3.82 | 3.76 | 4.81 | 0.04 | 0.34 | 0.20 | 2.141 | 0.964 | 100.65 | 20.9 |
| 10.4 | 3.79 | 3.35 | 3.32 | 0.01 | -0.38 | -0.05 | 3.76 | 3.54 | 4.40 | -0.11 | 0.10 | 0.19 | 2.088 | 0.933 | 98.38 | 19.8 |
| 10.5 | 3.70 | 3.51 | 3.51 | 0.18 | 0.00 | -0.01 | 3.67 | 3.16 | 4.02 | 0.09 | 0.05 | 0.02 | 2.080 | 0.869 | 92.46 | 18.8 |
| 10.6 | 4.49 | 3.83 | 4.17 | 0.13 | 0.10 | 0.27 | 3.79 | 2.94 | 4.04 | 0.01 | 0.23 | 0.13 | 2.198 | 0.816 | 87.71 | 19.2 |
| 10.7 | 4.55 | 4.35 | 4.29 | 0.04 | 0.11 | -0.11 | 4.05 | 3.00 | 4.11 | 0.11 | 0.09 | 0.39 | 2.253 | 0.825 | 89.47 | 20.0 |
| 10.8 | 4.16 | 4.97 | 5.12 | 0.17 | 0.46 | -0.02 | 4.56 | 3.53 | 4.52 | -0.02 | 0.35 | 0.01 | 2.355 | 0.892 | 97.67 | 21.9 |
| 10.9 | 3.50 | 5.94 | 6.06 | -0.12 | -0.48 | -0.04 | 4.76 | 5.95 | 7.52 | -0.09 | 0.57 | 0.23 | 2.564 | 1.185 | 130.91 | 27.1 |
| 11.0 | 3.48 | 2.82 | 2.25 | 0.32 | 0.14 | 0.08 | 5.37 | 4.86 | 6.07 | 0.07 | 0.75 | 0.36 | 2.120 | 1.282 | 142.89 | 25.4 |
| 11.1 | 2.36 | 3.80 | 2.38 | 0.27 | 0.43 | -0.14 | 5.34 | 4.41 | 5.18 | 0.60 | 0.28 | 0.31 | 2.071 | 1.202 | 135.19 | 24.1 |
| 11.2 | 2.34 | 3.57 | 2.85 | -0.24 | 0.19 | -0.14 | 4.30 | 4.79 | 5.18 | 0.58 | 0.62 | 0.27 | 2.061 | 1.154 | 130.97 | 22.9 |
| 11.3 | 2.90 | 3.48 | 3.34 | -0.28 | 0.20 | 0.02 | 3.94 | 4.83 | 5.48 | 0.25 | 0.76 | -0.04 | 2.120 | 1.121 | 128.35 | 22.7 |
| 11.4 | 3.17 | 3.08 | 2.54 | -0.38 | -0.07 | 0.13 | 4.28 | 4.99 | 5.80 | 0.38 | 0.96 | 0.26 | 2.092 | 1.201 | 138.74 | 23.9 |
| 11.5 | 3.32 | 3.36 | 2.97 | -0.22 | -0.29 | 0.15 | 4.62 | 4.58 | 5.89 | 0.36 | 1.21 | 0.41 | 2.144 | 1.174 | 136.81 | 23.8 |
| 11.6 | 3.70 | 3.43 | 2.22 | -0.71 | -0.90 | 0.09 | 5.43 | 5.02 | 6.40 | 0.39 | 0.84 | 0.53 | 2.184 | 1.286 | 151.15 | 26.4 |
| 11.7 | 3.16 | 3.80 | 1.79 | -0.75 | -1.52 | -0.20 | 5.98 | 5.43 | 6.45 | 0.02 | 0.97 | 0.57 | 2.184 | 1.363 | 161.58 | 28.1 |
| 11.8 | 2.95 | 3.35 | 1.03 | -0.46 | -1.39 | -0.28 | 6.06 | 6.94 | 6.74 | -0.06 | 0.21 | 0.62 | 2.175 | 1.513 | 180.93 | 30.5 |
| 11.9 | 1.80 | 2.97 | 0.94 | -1.00 | -1.13 | -0.74 | 6.55 | 6.61 | 6.47 | -0.35 | -0.35 | 0.12 | 2.088 | 1.568 | 189.07 | 31.5 |
| 12.0 | 1.43 | 1.83 | 0.25 | -0.08 | -0.66 | -0.72 | 6.28 | 7.43 | 6.50 | -0.61 | -0.43 | 0.03 | 2.000 | 1.683 | 204.74 | 32.8 |
| 12.1 | 1.15 | 0.60 | -0.08 | 0.07 | -0.45 | -0.37 | 6.52 | 7.17 | 5.98 | -0.29 | -0.52 | -0.38 | 1.889 | 1.736 | 212.89 | 33.8 |
| 12.2 | 0.38 | -0.11 | -0.49 | -0.02 | -0.35 | -0.26 | 6.43 | 6.59 | 6.51 | 0.00 | 0.02 | 0.19 | 1.794 | 1.814 | 224.27 | 35.4 |
| 12.3 | -0.19 | -0.17 | -1.33 | -0.08 | -0.41 | -0.46 | 6.27 | 5.91 | 5.44 | -0.13 | -0.22 | -0.06 | 1.634 | 1.798 | 224.15 | 36.2 |
| 12.4 | -0.58 | -0.30 | -0.93 | -0.05 | -0.49 | -0.25 | 5.33 | 5.80 | 4.64 | -0.09 | -0.30 | -0.34 | 1.531 | 1.717 | 215.81 | 35.0 |
| 12.5 | -0.31 | -0.95 | -0.38 | -0.06 | -0.26 | -0.26 | 4.93 | 5.28 | 4.72 | -0.18 | -0.45 | 0.19 | 1.494 | 1.666 | 211.09 | 33.6 |
| 12.6 | -0.43 | -0.59 | -0.62 | -0.09 | -0.18 | -0.19 | 5.11 | 4.75 | 4.95 | -0.04 | -0.54 | -0.18 | 1.486 | 1.661 | 212.09 | 33.6 |
| 12.7 | -0.92 | -0.77 | -1.10 | -0.22 | 0.05 | -0.12 | 4.49 | 4.24 | 4.42 | -0.17 | -0.35 | -0.11 | 1.332 | 1.645 | 211.75 | 34.7 |
| 12.8 | -0.71 | -0.57 | -1.10 | -0.08 | 0.07 | -0.12 | 4.45 | 4.25 | 4.19 | -0.22 | -0.12 | 0.07 | 1.337 | 1.607 | 208.47 | 33.6 |
| 12.9 | -0.96 | -0.41 | -1.07 | -0.07 | 0.02 | -0.16 | 3.99 | 3.93 | 4.04 | -0.15 | -0.15 | -0.11 | 1.276 | 1.562 | 204.18 | 33.1 |
| 13.0 | -0.69 | -0.48 | -0.92 | -0.02 | 0.04 | 0.02 | 3.76 | 4.07 | 4.13 | 0.00 | 0.10 | 0.03 | 1.294 | 1.540 | 202.97 | 32.2 |
| 13.1 | -0.87 | -0.51 | -1.19 | -0.19 | 0.01 | -0.13 | 3.82 | 3.95 | 3.48 | -0.18 | -0.06 | -0.11 | 1.223 | 1.533 | 203.56 | 33.2 |
| 13.2 | -0.96 | -0.77 | -1.12 | -0.06 | -0.15 | -0.14 | 3.55 | 3.97 | 3.42 | -0.25 | 0.00 | -0.14 | 1.187 | 1.536 | 205.51 | 33.7 |
| 13.3 | -0.88 | -0.70 | -1.11 | -0.10 | -0.10 | -0.05 | 3.49 | 3.66 | 3.30 | -0.15 | -0.24 | -0.11 | 1.162 | 1.499 | 202.01 | 33.1 |
| 13.4 | -0.76 | -0.68 | -1.02 | 0.01 | -0.04 | 0.01 | 3.19 | 3.60 | 3.03 | -0.28 | -0.09 | 0.00 | 1.131 | 1.447 | 196.59 | 32.0 |
| 13.5 | -0.99 | -0.68 | -0.96 | 0.09 | 0.00 | -0.12 | 3.04 | 3.38 | 3.03 | -0.10 | -0.01 | 0.02 | 1.093 | 1.440 | 196.99 | 32.3 |
| 13.6 | -0.76 | -0.63 | -1.13 | -0.05 | 0.02 | -0.05 | 3.03 | 3.29 | 2.84 | -0.17 | -0.02 | -0.13 | 1.079 | 1.415 | 195.03 | 32.0 |
| 13.7 | -0.88 | -0.85 | -0.96 | -0.04 | -0.02 | -0.11 | 2.95 | 3.19 | 2.65 | -0.17 | -0.06 | 0.00 | 1.041 | 1.408 | 195.48 | 32.4 |
| 14.0 | -0.51 | -0.71 | -0.65 | 0.03 | 0.01 | -0.13 | 2.65 | 2.89 | 2.45 | -0.19 | 0.04 | -0.03 | 1.028 | 1.296 | 183.89 | 29.0 |
| 14.5 | -0.41 | -0.59 | -0.48 | 0.01 | 0.01 | -0.26 | 2.61 | 2.55 | 2.43 | -0.08 | 0.07 | 0.04 | 1.020 | 1.239 | 182.16 | 27.4 |
| 15.0 | -0.61 | -0.84 | -0.73 | 0.05 | -0.18 | -0.04 | 2.50 | 2.14 | 2.23 | -0.04 | -0.02 | -0.06 | 0.915 | 1.251 | 190.25 | 30.2 |
| 15.5 | -0.63 | -0.72 | -0.79 | 0.06 | -0.17 | -0.02 | 2.05 | 1.97 | 2.07 | 0.03 | -0.10 | 0.01 | 0.849 | 1.197 | 188.12 | 30.2 |
| 16.0 | -0.63 | -0.70 | -0.78 | 0.05 | -0.06 | -0.02 | 1.85 | 1.68 | 1.46 | -0.02 | -0.16 | -0.09 | 0.742 | 1.120 | 181.59 | 31.2 |
| 16.5 | -0.53 | -0.56 | -0.63 | -0.01 | -0.03 | 0.01 | 1.58 | 1.43 | 1.39 | 0.03 | -0.17 | -0.07 | 0.708 | 1.037 | 173.43 | 29.3 |
| 17.0 | -0.69 | -0.49 | -0.50 | 0.02 | 0.12 | 0.08 | 1.41 | 1.40 | 1.19 | -0.03 | -0.14 | -0.07 | 0.666 | 1.002 | 172.73 | 29.5 |
| 17.5 | -0.55 | -0.60 | -0.42 | 0.01 | 0.06 | 0.07 | 1.28 | 1.28 | 1.19 | 0.03 | -0.01 | 0.00 | 0.645 | 0.970 | 172.01 | 29.2 |
| 18.0 | -0.53 | -0.43 | -0.39 | -0.03 | 0.05 | 0.04 | 0.99 | 0.97 | 0.99 | 0.03 | 0.05 | 0.02 | 0.561 | 0.875 | 159.63 | 30.0 |
| 18.5 | -0.40 | -0.32 | -0.35 | -0.01 | 0.01 | 0.01 | 0.87 | 0.93 | 0.86 | -0.05 | 0.01 | 0.00 | 0.546 | 0.809 | 151.72 | 28.3 |
| 19.0 | -0.27 | -0.25 | -0.26 | 0.00 | 0.01 | 0.01 | 0.75 | 0.78 | 0.75 | 0.00 | 0.04 | -0.01 | 0.520 | 0.729 | 140.40 | 26.8 |
| 19.5 | -0.18 | -0.13 | -0.18 | -0.03 | -0.01 | 0.00 | 0.71 | 0.73 | 0.71 | -0.02 | 0.01 | 0.02 | 0.536 | 0.669 | 132.29 | 23.7 |
| 20.0 | -0.15 | -0.10 | -0.09 | -0.01 | 0.01 | -0.01 | 0.68 | 0.69 | 0.70 | 0.00 | 0.00 | 0.04 | 0.542 | 0.636 | 128.99 | 22.2 |
| 20.5 | -0.06 | -0.01 | -0.13 | -0.01 | -0.06 | -0.01 | 0.67 | 0.65 | 0.64 | -0.02 | -0.01 | 0.02 | 0.544 | 0.600 | 124.75 | 20.8 |
| 21.0 | -0.10 | -0.01 | -0.10 | 0.00 | -0.02 | -0.01 | 0.58 | 0.64 | 0.57 | -0.06 | -0.02 | 0.01 | 0.515 | 0.580 | 123.48 | 21.9 |
| 21.5 | 0.00 | 0.01 | -0.01 | 0.00 | -0.03 | 0.03 | 0.56 | 0.59 | 0.56 | -0.04 | -0.01 | -0.02 | 0.534 | 0.532 | 115.99 | 19.0 |
| 22.0 | -0.03 | -0.05 | -0.01 | 0.05 | -0.02 | -0.02 | 0.50 | 0.52 | 0.46 | -0.02 | -0.01 | -0.01 | 0.480 | 0.513 | 114.29 | 21.7 |
| 22.5 | -0.05 | -0.03 | -0.03 | -0.02 | 0.04 | 0.02 | 0.44 | 0.44 | 0.40 | 0.01 | -0.04 | -0.02 | 0.443 | 0.483 | 110.24 | 23.5 |
| 23.0 | 0.03 | 0.01 | 0.03 | 0.02 | -0.02 | 0.01 | 0.40 | 0.39 | 0.36 | 0.00 | -0.04 | -0.02 | 0.450 | 0.427 | 99.60 | 21.3 |
| 23.5 | 0.06 | 0.06 | 0.07 | 0.01 | 0.01 | 0.00 | 0.33 | 0.33 | 0.30 | 0.01 | -0.01 | 0.00 | 0.439 | 0.361 | 86.06 | 20.2 |
| 24.0 | 0.10 | 0.11 | 0.12 | 0.01 | -0.01 | 0.00 | 0.28 | 0.29 | 0.27 | 0.00 | -0.02 | 0.00 | 0.453 | 0.309 | 75.16 | 17.9 |
| 24.5 | 0.16 | 0.16 | 0.16 | 0.01 | 0.00 | 0.00 | 0.25 | 0.25 | 0.22 | 0.00 | -0.01 | -0.01 | 0.473 | 0.254 | 62.98 | 15.3 |
| 25.0 | 0.18 | 0.18 | 0.21 | 0.00 | 0.01 | 0.01 | 0.24 | 0.24 | 0.21 | 0.00 | -0.02 | -0.01 | 0.495 | 0.232 | 58.71 | 13.4 |

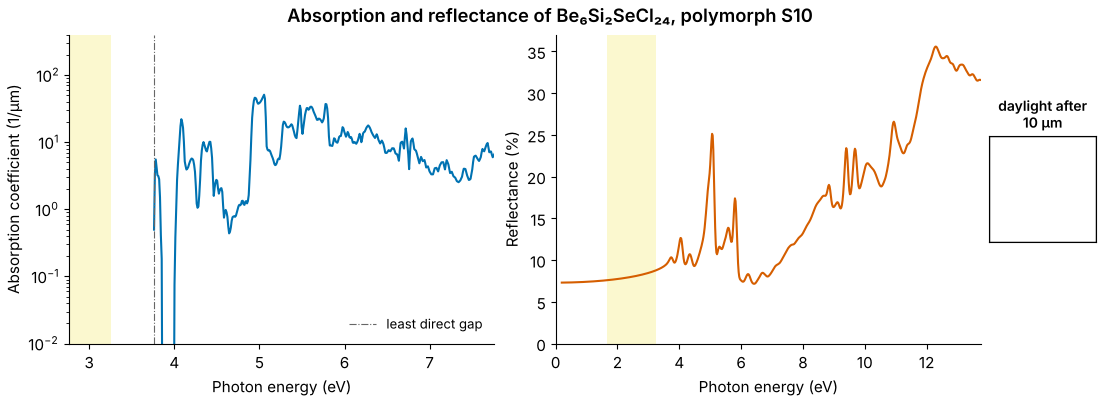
The absorption coefficient of the mean permittivity (left), and the reflectance face on as a mean over polarisations, smoothed by 0.05 eV (middle), moved up by 0.82 eV to HSE06's gap. Yellow marks the visible range. The square is the colour of daylight after 10 µm of the crystal, with no loss to reflection.

Daylight that has passed 10 µm of the crystal has the CIELAB coordinates L* 100, a* 0, b* 0, which is colourless. With no shift it has L* 100, a* -2, b* 3, which is colourless. Daylight and the eye are the CIE's standards, D65 and the observer of 1931. Excitons, which are left out, absorb below the gap, and so could colour it.

These are the most prominent peaks of the mean ε₂ between bands below 14 eV, after smoothing by 0.1 eV. The shares are those of the transitions within 0.25 eV of each, by the shells on which they start and end.

| Energy (eV) | ε₂ | Largest shares |
| --- | --- | --- |
| 4.12 | 0.59 | Cl p → Se p 50% and Cl p → Cl p 34% |
| 4.98 | 2.09 | Cl p → Se p 48% and Cl p → Cl p 33% |
| 5.58 | 1.64 | Cl p → Se p 53% and Cl p → Cl p 36% |
| 10.96 | 5.40 | Cl p → Be p 26%, Cl p → Cl p 24% and Cl p → Be s 13% |
| 11.98 | 6.65 | Cl p → Be p 33%, Cl p → Cl p 26% and Cl p → Be s 10% |

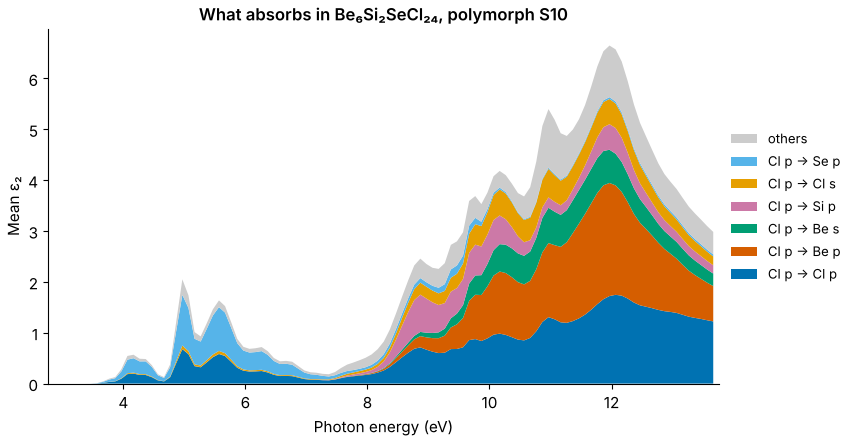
The mean ε₂, moved up by 0.82 eV to HSE06's gap, smoothed by 0.1 eV and split by the shells on which its transitions start and end. The shares are those at the coarser mesh's points, by the states' weights in the atoms' spheres.

#### Energy loss and films

A fast electron loses energy in proportion to −Im(1/ε), which peaks at a plasmon, where ε₁ passes through zero. A peak at which ε₁ stays far from zero comes from transitions between bands, and the main plasmon can lie above the range shown. Local fields, which are left out, move such peaks, and transitions above 30 eV count here only by their static part. The curve is highest near the end of its range, and isn't reliable there, since local fields can damp such a rise strongly and the calculated bands are running out.

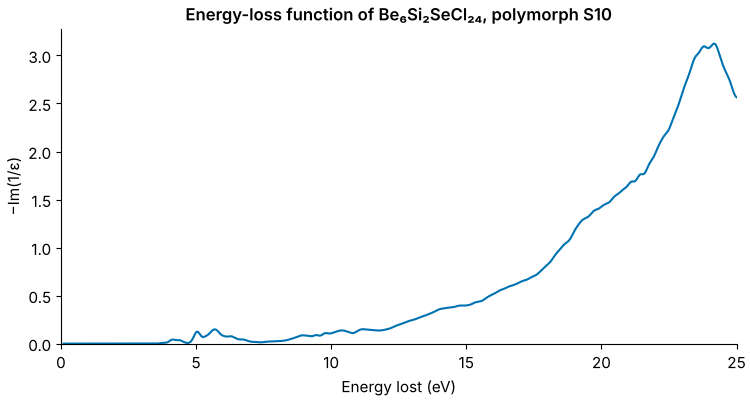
The loss function of the mean permittivity, as fast electrons would see it at small angles, moved up by 0.82 eV to HSE06's gap, smoothed by 0.1 eV.

| Peak (eV) | −Im(1/ε) | ε₁ there | ε₂ there |
| --- | --- | --- | --- |
| 24.18 | 3.12 | 0.12 | 0.26 |

A free-standing film of thickness d passes the share |(1 − r²) e^(iδ) / (1 − r² e^(2iδ))|² of the light, with r = (√ε − 1)/(√ε + 1) and δ = 2π √ε d/λ. The table gives it in %, for the mean permittivity.

| Wavelength (nm) | 50 nm | 200 nm | 1000 nm |
| --- | --- | --- | --- |
| 193 | 58.0 | 12.2 | 0.0 |
| 248 | 12.4 | 0.0 | 0.0 |
| 355 | 69.2 | 95.0 | 69.7 |
| 405 | 71.5 | 87.9 | 99.9 |
| 486 | 75.7 | 72.5 | 75.1 |
| 589 | 80.6 | 88.3 | 99.8 |
| 656 | 83.2 | 97.9 | 75.9 |
| 1064 | 92.2 | 78.8 | 82.2 |
| 1550 | 96.0 | 74.9 | 85.2 |
| 2500 | 98.4 | 83.2 | 76.6 |

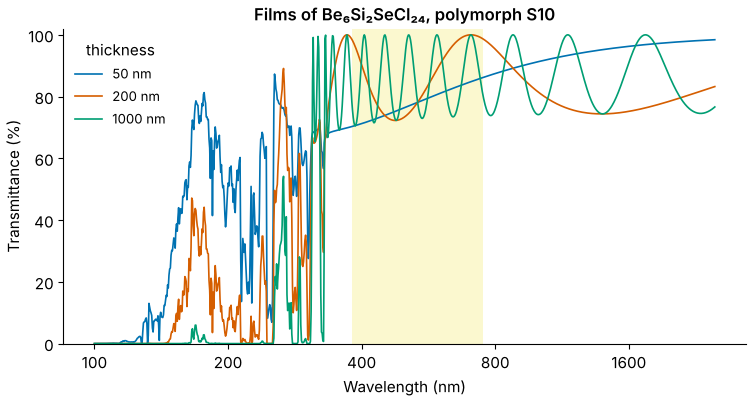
The transmittance of free-standing films of fine grains, with their interference fringes, moved up by 0.82 eV to HSE06's gap. Yellow marks the visible range.

#### Refractive index

Under the gap the principal indices are the roots of the tensor's eigenvalues, and the birefringence is the greatest less the least. The lattice's part, which lowers the index in the infrared, is left out.

| Wavelength (nm) | Least | Middle | Greatest | Mean | Birefringence |
| --- | --- | --- | --- | --- | --- |
| 355 | 1.808 | 1.846 | 1.963 | 1.872 | 0.156 |
| 405 | 1.768 | 1.811 | 1.897 | 1.825 | 0.129 |
| 486 | 1.744 | 1.785 | 1.851 | 1.793 | 0.107 |
| 589 | 1.729 | 1.769 | 1.824 | 1.774 | 0.095 |
| 656 | 1.724 | 1.762 | 1.814 | 1.767 | 0.091 |
| 1064 | 1.711 | 1.748 | 1.792 | 1.750 | 0.081 |
| 1550 | 1.706 | 1.743 | 1.785 | 1.745 | 0.078 |
| 2500 | 1.704 | 1.741 | 1.781 | 1.742 | 0.077 |
| 5000 | 1.703 | 1.740 | 1.780 | 1.741 | 0.076 |

The Abbe number is (n₅₈₉ − 1)/(n₄₈₆ − n₆₅₆) = 0.7740/0.02613 = 30. Infrared phonons and excitons, which are missing, would both lower it.

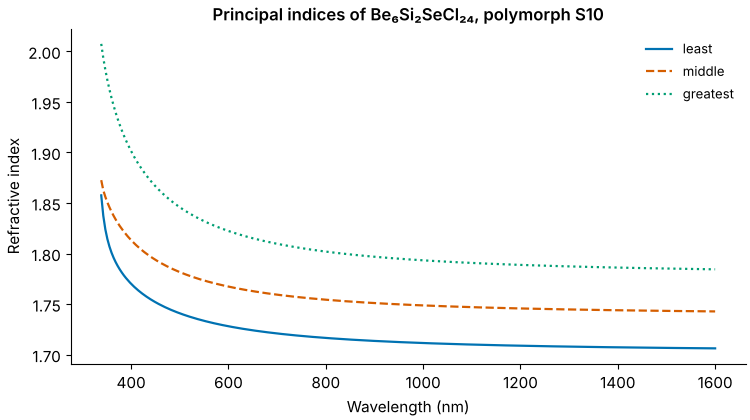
The three principal refractive indices where the crystal doesn't absorb by direct transitions, moved up by 0.82 eV to HSE06's gap. The lattice's part is left out.

Up to 2.82 eV the mean permittivity fits Sellmeier's form n² = 2.2186 + 0.8114 λ²/(λ² − 0.04422), with λ in µm, and misses by 2.1e-04 as a root mean square. From it come the group index, n − λ dn/dλ, and the dispersion of the group velocity, λ³/(2πc²) d²n/dλ². The lattice's part, which turns the dispersion negative in the infrared, is left out.

| Wavelength (nm) | Index | Group index | Dispersion (fs²/mm) |
| --- | --- | --- | --- |
| 486 | 1.794 | 1.922 | 425 |
| 589 | 1.774 | 1.851 | 283 |
| 656 | 1.767 | 1.826 | 233 |
| 1064 | 1.750 | 1.770 | 116 |
| 1550 | 1.745 | 1.754 | 75 |
| 2500 | 1.742 | 1.746 | 45 |

#### Excitons

The gap is indirect, so this is the exciton between the two band edges, and not the one that light makes directly. The band structure's run gave the edges' curvatures along x, y and z, as inverse masses in units of the free electron's: 0.136, 0.042, 0.000 for holes and 0.063, 0.115, 0.010 for electrons. Their means are 0.059 and 0.063, so the reduced mass is μ = 1/(0.059 + 0.063) = 8.197. With the electronic permittivity ε = 3.03, the hydrogen model binds an exciton by 13.606 eV × μ/ε² = 12148 meV, at a radius of 0.529 Å × ε/μ = 0.2 Å. That radius is under 8 Å, the least at which the model is trusted here, so the number only says that the exciton is tightly bound.

#### As a solar absorber

A film of thickness d with a mirror behind it absorbs the share 1 − exp(−2αd) of each energy in the standard spectrum AM1.5G (ASTM G173, 1000 W/m²), which gives its short-circuit current J. Its dark current is taken as the emission of a perfect absorber with its gap of 3.7150 eV, without spin–orbit coupling, at 300 K: J₀ = 2πq (kT)³ (x² + 2x + 2) exp(−x)/(h³c²) = 2.23e-56 mA/cm², with q the electron's charge and x the gap over kT. So a weak edge lowers the current, and isn't allowed to raise the open-circuit voltage, V = kT ln(J/J₀ + 1)/q. The efficiency is the greatest power on the diode's curve, J × V × the fill factor, over the sunlight's. All the sunlight above the gap would give 0.2 mA/cm² and 0.5%, which is Shockley and Queisser's limit. Defects, reflection and transport are left out.

| Thickness (nm) | J (mA/cm²) | Share of the light above the gap (%) | V (V) | Fill factor | Efficiency (%) |
| --- | --- | --- | --- | --- | --- |
| 50 | 0.02 | 11 | 3.209 | 0.953 | 0.1 |
| 100 | 0.03 | 19 | 3.222 | 0.954 | 0.1 |
| 200 | 0.05 | 28 | 3.233 | 0.954 | 0.1 |
| 500 | 0.06 | 37 | 3.240 | 0.954 | 0.2 |
| 1000 | 0.07 | 40 | 3.243 | 0.954 | 0.2 |
| 2000 | 0.07 | 42 | 3.244 | 0.954 | 0.2 |
| 5000 | 0.07 | 44 | 3.245 | 0.954 | 0.2 |

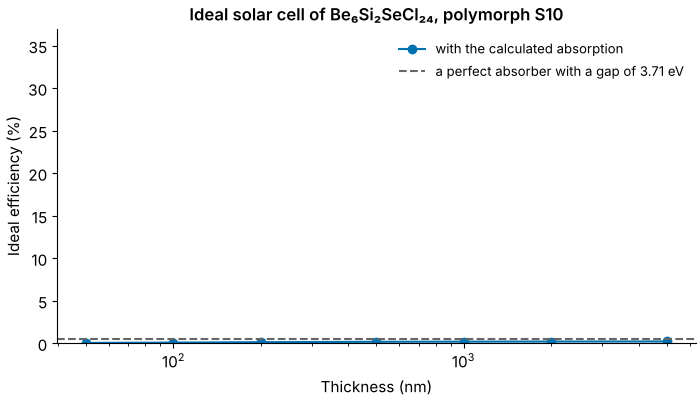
An ideal solar cell's efficiency against the film's thickness, with two passes of the light and a perfect absorber's dark current.

#### Error bars

Each value was found again from the coarser mesh's spectrum, and with the gap raised by its own error bar. Its error bar is the root of the sum of the two changes' squares. That covers the sampling of the Brillouin zone alone. The last column has each value with r²SCAN+rVV10's own gap, and so shows how much it hangs on the functional. Neither covers excitons, local fields or the lattice's motion.

|  | Finer mesh | Coarser mesh | Gap raised by its error bar | ± | With no shift |
| --- | --- | --- | --- | --- | --- |
| Mean electronic permittivity after the shift | 3.030 | 3.033 | 3.030 | 0.003 | 3.213 |
| Least principal permittivity | 2.900 | 2.893 | 2.900 | 0.007 | 3.057 |
| Greatest principal permittivity | 3.165 | 3.193 | 3.165 | 0.028 | 3.383 |
| Mean index at 589 nm | 1.7740 | 1.7749 | 1.7739 | 0.0009 | 1.8444 |
| Birefringence at 589 nm without local fields | 0.0951 | 0.1070 | 0.0950 | 0.0120 | 0.1265 |
| Abbe number | 29.6 | 29.6 | 29.6 | 0.0 | 17.0 |
| Energy at which absorption first reaches 1 per µm (eV) | 3.763 | 3.763 | 3.763 | 0.000 | 2.945 |
| Absorption 0.5 eV above the least direct gap (1/µm) | 1.23 | 1.72 | 1.24 | 0.49 | 0.98 |
| Absorption 1 eV above the least direct gap (1/µm) | 1.18 | 1.19 | 1.18 | 0.01 | 0.96 |
| Ideal solar efficiency of a 500 nm film (%) | 0.19 | 0.19 | 0.19 | 0.00 | 3.10 |
| Ideal solar efficiency of a 2 µm film (%) | 0.22 | 0.22 | 0.22 | 0.01 | 3.59 |
| Solar limit of a perfect absorber with the same gap (%) | 0.51 | 0.51 | 0.51 | 0.00 | 5.86 |
| Reflectance at 589 nm (%) | 7.79 | 7.80 | 7.79 | 0.01 | 8.82 |

The error bar of HSE06's gaps is the 0.0010 eV between its two meshes, and covers the mesh alone.

#### Limits

The shift rests on HSE06. Another hybrid can give another gap, which the error bars don't cover.

The exciton's radius is too small for the hydrogen model, so its binding is only a rough size.

Local fields differ between the axes, so they can change the birefringence by far more than its error bar here. A self-consistent response to a field includes them, and this spectrum doesn't.



Further known sources of error: the limited number of empty bands.

## Carrier masses of Be6Si2SeCl24 (S10)

The bands are VASP's, in r²SCAN, with a Hubbard U where the polymorph has one.

The values are those of state S10, which stands for the polymorph.

### The bands

The cell, in Å, is the one relaxed in r²SCAN+rVV10, with 33 atoms. Tensors below are in its Cartesian frame, directions in square brackets are the nearest short multiples of its vectors, within 8°, and k-points are fractions of its reciprocal vectors.

```
    6.1394     0.0139     0.0095
    1.2508     9.5609     0.0033
    1.0174     3.1839    13.7501
```

The density was found in r²SCAN without spin–orbit coupling, in VASP, with plane waves to 500 eV on a 4×3×2 mesh. rVV10, which serves the forces, is left out.

VASP printed these iterations, with the energy, its change and the residuals:

```
       N       E                     dE             d eps       ncg     rms          rms(c)
DAV:   1    -0.248055943878E+03   -0.24806E+03   -0.56208E+00  3936   0.845E+00    0.482E+00
DAV:   2    -0.248020771749E+03    0.35172E-01   -0.16620E-01  4136   0.126E+00    0.300E+00
DAV:   3    -0.248018548001E+03    0.22237E-02   -0.97807E-02  4056   0.887E-01    0.417E-01
DAV:   4    -0.248018020668E+03    0.52733E-03   -0.14588E-02  4264   0.388E-01    0.261E-01
DAV:   5    -0.248017640830E+03    0.37984E-03   -0.30400E-03  4168   0.141E-01    0.156E-01
DAV:   6    -0.248017582296E+03    0.58535E-04   -0.40910E-04  4360   0.617E-02    0.597E-02
DAV:   7    -0.248017512806E+03    0.69490E-04   -0.18700E-04  3760   0.587E-02    0.258E-02
DAV:   8    -0.248017513854E+03   -0.10484E-05   -0.14739E-04  3344   0.338E-02    0.257E-02
DAV:   9    -0.248017507640E+03    0.62140E-05   -0.16148E-05  2328   0.163E-02
   1 F= -.24801751E+03 E0= -.24801751E+03  d E =-.180369E-13
```

Transport needs the bands' slopes within a few kT of each edge, which a uniform mesh smooths over where a valley is narrow. So the levels were found on an 8×6×4 mesh. No band bends sharply enough near an edge to need a finer spacing there. The mesh has 100 distinct k-points. 11 valence and 3 conduction bands come within 1.2 eV of the edges, and BoltzTraP2 fitted each by a Fourier series that reaches 103 Å in real space. The density, the levels and the fit took 1241 s on 16 CPUs (Intel Xeon).

These are the levels in eV that VASP returned at those k-points, beginning with the nearest to either edge. V1 is the highest valence level and C1 the lowest conduction level.

| k | V3 | V2 | V1 | C1 | C2 | C3 |
| --- | --- | --- | --- | --- | --- | --- |
| (0.5, 0, 0.5) | −0.0806 | −0.0632 | 0.1331 | 3.1363 | 3.4240 | 4.3961 |
| (0, 0.5, 0) | −0.2644 | −0.1382 | 0.2367 | 3.1859 | 3.4892 | 4.3272 |
| (0, 0.5, 0.25) | −0.2655 | −0.1355 | 0.2365 | 3.1859 | 3.4886 | 4.3271 |
| (0, 0.5, 0.5) | −0.2667 | −0.1329 | 0.2363 | 3.1859 | 3.4881 | 4.3271 |
| (0.5, 0, 0.25) | −0.0817 | −0.0645 | 0.1330 | 3.1368 | 3.4251 | 4.3957 |
| (0.5, 0, 0) | −0.0828 | −0.0659 | 0.1328 | 3.1373 | 3.4262 | 4.3953 |
| (0, 0.333, −0.25) | −0.2577 | −0.1358 | 0.2333 | 3.1832 | 3.4888 | 4.3297 |
| (0, 0.333, 0) | −0.2584 | −0.1388 | 0.2328 | 3.1836 | 3.4890 | 4.3299 |
| (0, 0.333, 0.5) | −0.2597 | −0.1327 | 0.2328 | 3.1832 | 3.4880 | 4.3297 |
| (0.375, 0, 0.5) | −0.1020 | −0.0829 | 0.1570 | 3.1407 | 3.4321 | 4.3903 |
| (0, 0.333, 0.25) | −0.2604 | −0.1357 | 0.2323 | 3.1836 | 3.4882 | 4.3299 |
| (0.5, 0.167, 0.5) | −0.0854 | −0.0627 | 0.1320 | 3.1411 | 3.4251 | 4.3951 |
| (0.375, 0, 0.25) | −0.1030 | −0.0840 | 0.1555 | 3.1413 | 3.4333 | 4.3900 |
| (0.375, 0, −0.25) | −0.1025 | −0.0850 | 0.1576 | 3.1413 | 3.4329 | 4.3899 |
| (0.5, 0.167, 0.25) | −0.0866 | −0.0643 | 0.1319 | 3.1415 | 3.4262 | 4.3947 |
| (0.5, 0.167, −0.25) | −0.0854 | −0.0644 | 0.1316 | 3.1416 | 3.4259 | 4.3948 |
| (0.375, 0, 0) | −0.1034 | −0.0862 | 0.1561 | 3.1419 | 3.4341 | 4.3896 |
| (0.5, 0.167, 0) | −0.0867 | −0.0660 | 0.1315 | 3.1420 | 3.4270 | 4.3944 |
| (0.125, 0.333, 0) | −0.2286 | −0.1299 | 0.2287 | 3.1791 | 3.4805 | 4.3403 |
| (0.375, −0.167, 0.5) | −0.1045 | −0.0879 | 0.1539 | 3.1444 | 3.4321 | 4.3907 |
| (0.125, 0.333, −0.25) | −0.2302 | −0.1275 | 0.2286 | 3.1787 | 3.4804 | 4.3403 |
| (0.375, −0.167, 0.25) | −0.1055 | −0.0886 | 0.1523 | 3.1449 | 3.4332 | 4.3906 |
| (0.375, −0.167, −0.25) | −0.1057 | −0.0910 | 0.1536 | 3.1449 | 3.4331 | 4.3902 |
| (0.125, 0.333, 0.25) | −0.2307 | −0.1264 | 0.2279 | 3.1791 | 3.4798 | 4.3404 |
| (0.125, 0.333, 0.5) | −0.2323 | −0.1241 | 0.2278 | 3.1786 | 3.4797 | 4.3404 |
| (0.125, 0.5, 0.25) | −0.2308 | −0.1292 | 0.2278 | 3.1805 | 3.4791 | 4.3395 |
| (0.375, −0.167, 0) | −0.1070 | −0.0915 | 0.1520 | 3.1454 | 3.4341 | 4.3901 |
| (0.125, 0.5, 0) | −0.2304 | −0.1324 | 0.2276 | 3.1804 | 3.4798 | 4.3395 |
| (0.125, 0.5, 0.5) | −0.2338 | −0.1272 | 0.2272 | 3.1804 | 3.4786 | 4.3393 |
| (0.125, 0.5, −0.25) | −0.2335 | −0.1302 | 0.2270 | 3.1803 | 3.4793 | 4.3394 |
| (0.375, 0.167, 0.5) | −0.1096 | −0.0776 | 0.1588 | 3.1462 | 3.4343 | 4.3871 |
| (0.375, 0.167, 0.25) | −0.1096 | −0.0785 | 0.1582 | 3.1467 | 3.4353 | 4.3870 |
| (0.375, 0.167, −0.25) | −0.1095 | −0.0794 | 0.1598 | 3.1467 | 3.4348 | 4.3869 |
| (0, 0.167, 0.5) | −0.2456 | −0.1319 | 0.2259 | 3.1776 | 3.4879 | 4.3348 |
| (0.375, 0.167, 0) | −0.1096 | −0.0802 | 0.1591 | 3.1473 | 3.4358 | 4.3867 |
| (0, 0.167, −0.25) | −0.2449 | −0.1357 | 0.2257 | 3.1782 | 3.4886 | 4.3349 |
| (0, 0.167, 0.25) | −0.2485 | −0.1353 | 0.2244 | 3.1785 | 3.4879 | 4.3353 |
| (0, 0.167, 0) | −0.2478 | −0.1392 | 0.2242 | 3.1791 | 3.4886 | 4.3354 |
| (0.125, 0.167, −0.25) | −0.2200 | −0.1268 | 0.2233 | 3.1728 | 3.4795 | 4.3449 |
| (0.5, 0.333, 0.5) | −0.0915 | −0.0651 | 0.1298 | 3.1507 | 3.4273 | 4.3932 |
| (0, 0, 0.5) | −0.2389 | −0.1312 | 0.2223 | 3.1748 | 3.4878 | 4.3373 |
| (0.125, 0.167, 0.5) | −0.2219 | −0.1228 | 0.2222 | 3.1723 | 3.4790 | 4.3452 |
| (0.5, 0.333, 0.25) | −0.0920 | −0.0670 | 0.1294 | 3.1509 | 3.4281 | 4.3929 |
| (0.5, 0.333, −0.25) | −0.0909 | −0.0663 | 0.1292 | 3.1510 | 3.4278 | 4.3929 |
| (0.125, 0.167, 0) | −0.2211 | −0.1296 | 0.2220 | 3.1738 | 3.4796 | 4.3451 |
| (0.5, 0.333, 0) | −0.0913 | −0.0681 | 0.1288 | 3.1513 | 3.4286 | 4.3926 |
| (0.125, −0.333, 0.25) | −0.2211 | −0.1320 | 0.2212 | 3.1761 | 3.4776 | 4.3434 |
| (0.125, −0.333, 0.5) | −0.2237 | −0.1296 | 0.2211 | 3.1759 | 3.4768 | 4.3432 |
| (0, 0, 0.25) | −0.2412 | −0.1349 | 0.2209 | 3.1758 | 3.4882 | 4.3378 |
| (0.125, 0.167, 0.25) | −0.2230 | −0.1256 | 0.2209 | 3.1732 | 3.4791 | 4.3455 |
| (0.25, 0, 0.5) | −0.1585 | −0.1066 | 0.1941 | 3.1529 | 3.4533 | 4.3726 |
| (0.125, −0.333, 0) | −0.2233 | −0.1352 | 0.2200 | 3.1764 | 3.4781 | 4.3435 |
| (0.125, −0.333, −0.25) | −0.2260 | −0.1328 | 0.2199 | 3.1763 | 3.4772 | 4.3433 |
| (0, 0, 0) | −0.2436 | −0.1387 | 0.2195 | 3.1769 | 3.4885 | 4.3382 |
| (0.25, 0, −0.25) | −0.1585 | −0.1098 | 0.1946 | 3.1536 | 3.4538 | 4.3722 |
| (0.375, −0.333, 0.5) | −0.1133 | −0.0888 | 0.1526 | 3.1536 | 3.4343 | 4.3880 |
| (0.25, 0, 0.25) | −0.1605 | −0.1078 | 0.1918 | 3.1537 | 3.4543 | 4.3726 |
| (0.375, −0.333, 0.25) | −0.1127 | −0.0892 | 0.1517 | 3.1538 | 3.4350 | 4.3881 |
| (0.375, −0.333, −0.25) | −0.1149 | −0.0920 | 0.1518 | 3.1539 | 3.4352 | 4.3875 |
| (0.375, −0.333, 0) | −0.1146 | −0.0921 | 0.1509 | 3.1541 | 3.4359 | 4.3876 |
| (0.25, 0, 0) | −0.1605 | −0.1110 | 0.1923 | 3.1545 | 3.4547 | 4.3722 |
| (0.25, −0.167, 0.5) | −0.1595 | −0.1123 | 0.1911 | 3.1553 | 3.4524 | 4.3728 |
| (0.375, 0.333, 0.5) | −0.1178 | −0.0790 | 0.1577 | 3.1553 | 3.4366 | 4.3844 |
| (0.5, 0.5, 0.5) | −0.0935 | −0.0674 | 0.1287 | 3.1554 | 3.4285 | 4.3922 |
| (0.375, 0.333, −0.25) | −0.1176 | −0.0810 | 0.1580 | 3.1556 | 3.4370 | 4.3842 |
| (0.5, 0.5, 0.25) | −0.0930 | −0.0687 | 0.1281 | 3.1556 | 3.4289 | 4.3919 |
| (0.375, 0.333, 0.25) | −0.1168 | −0.0795 | 0.1575 | 3.1557 | 3.4372 | 4.3845 |
| (0.25, −0.167, 0.25) | −0.1611 | −0.1130 | 0.1893 | 3.1558 | 3.4535 | 4.3730 |
| (0.5, 0.5, 0) | −0.0925 | −0.0698 | 0.1275 | 3.1558 | 3.4294 | 4.3916 |
| (0.25, −0.167, −0.25) | −0.1623 | −0.1151 | 0.1900 | 3.1559 | 3.4530 | 4.3724 |
| (0.375, 0.333, 0) | −0.1166 | −0.0816 | 0.1579 | 3.1560 | 3.4376 | 4.3843 |
| (0.25, −0.167, 0) | −0.1642 | −0.1157 | 0.1882 | 3.1565 | 3.4541 | 4.3726 |
| (0.125, 0, 0.5) | −0.2123 | −0.1245 | 0.2161 | 3.1677 | 3.4771 | 4.3491 |
| (0.125, 0, −0.25) | −0.2134 | −0.1284 | 0.2159 | 3.1686 | 3.4774 | 4.3489 |
| (0.125, −0.167, 0.5) | −0.2124 | −0.1283 | 0.2155 | 3.1695 | 3.4760 | 4.3481 |
| (0.25, 0.167, 0.5) | −0.1661 | −0.1031 | 0.1990 | 3.1584 | 3.4561 | 4.3684 |
| (0.125, −0.167, 0.25) | −0.2125 | −0.1310 | 0.2142 | 3.1701 | 3.4769 | 4.3485 |
| (0.125, −0.167, −0.25) | −0.2160 | −0.1317 | 0.2141 | 3.1704 | 3.4763 | 4.3481 |
| (0.25, 0.167, −0.25) | −0.1644 | −0.1062 | 0.2004 | 3.1590 | 3.4565 | 4.3682 |
| (0.375, 0.5, 0.5) | −0.1193 | −0.0850 | 0.1545 | 3.1590 | 3.4366 | 4.3848 |
| (0.375, 0.5, −0.25) | −0.1200 | −0.0876 | 0.1541 | 3.1591 | 3.4372 | 4.3844 |
| (0.25, 0.167, 0.25) | −0.1656 | −0.1049 | 0.1979 | 3.1592 | 3.4566 | 4.3683 |
| (0.375, 0.5, 0.25) | −0.1177 | −0.0853 | 0.1543 | 3.1592 | 3.4371 | 4.3851 |
| (0.125, 0, 0.25) | −0.2147 | −0.1271 | 0.2138 | 3.1687 | 3.4777 | 4.3495 |
| (0.375, 0.5, 0) | −0.1183 | −0.0879 | 0.1539 | 3.1593 | 3.4377 | 4.3847 |
| (0.125, 0, 0) | −0.2160 | −0.1310 | 0.2136 | 3.1697 | 3.4780 | 4.3493 |
| (0.25, 0.167, 0) | −0.1639 | −0.1080 | 0.1993 | 3.1598 | 3.4571 | 4.3681 |
| (0.125, −0.167, 0) | −0.2162 | −0.1343 | 0.2128 | 3.1710 | 3.4772 | 4.3485 |
| (0.25, −0.333, 0.5) | −0.1690 | −0.1141 | 0.1930 | 3.1633 | 3.4542 | 4.3688 |
| (0.25, −0.333, 0.25) | −0.1676 | −0.1152 | 0.1926 | 3.1635 | 3.4551 | 4.3691 |
| (0.25, −0.333, −0.25) | −0.1720 | −0.1169 | 0.1917 | 3.1635 | 3.4550 | 4.3685 |
| (0.25, −0.333, 0) | −0.1706 | −0.1180 | 0.1913 | 3.1638 | 3.4558 | 4.3688 |
| (0.25, 0.333, 0.5) | −0.1758 | −0.1046 | 0.2009 | 3.1663 | 3.4579 | 4.3643 |
| (0.25, 0.333, −0.25) | −0.1747 | −0.1075 | 0.2017 | 3.1665 | 3.4585 | 4.3643 |
| (0.25, 0.333, 0.25) | −0.1733 | −0.1061 | 0.2012 | 3.1668 | 3.4582 | 4.3644 |
| (0.25, 0.333, 0) | −0.1722 | −0.1091 | 0.2020 | 3.1670 | 3.4588 | 4.3644 |
| (0.25, 0.5, 0.5) | −0.1777 | −0.1098 | 0.1980 | 3.1687 | 3.4570 | 4.3645 |
| (0.25, 0.5, −0.25) | −0.1785 | −0.1128 | 0.1976 | 3.1687 | 3.4577 | 4.3644 |
| (0.25, 0.5, 0) | −0.1753 | −0.1141 | 0.1980 | 3.1689 | 3.4582 | 4.3647 |
| (0.25, 0.5, 0.25) | −0.1747 | −0.1111 | 0.1984 | 3.1689 | 3.4575 | 4.3648 |

BoltzTraP2 returned 0.2367 eV for the valence band's top and 3.1363 eV for the conduction band's bottom. Their difference is a gap of 2.900 eV, against 2.899 eV in the run that relaxed the cell, which had rVV10 and other settings. A semilocal gap is too narrow, and a hybrid functional widens it by mixing in exact exchange. In separate runs in our DFT code, the dielectric-dependent hybrid of r²SCAN made this state's gap 2.544 eV wider than r²SCAN did, so for transport the two sides were moved that much further apart. That matters only for carriers that heat excites across it, and leaves the masses as they are.

A series can swing between its points, so 40 further k-points beside the edges were calculated and kept out of the fit:

| k | V1 calculated | V1 fitted | C1 calculated | C1 fitted |
| --- | --- | --- | --- | --- |
| (−0.004, 0.341, 0.018) | 0.2329 | 0.2329 | 3.1838 | 3.1837 |
| (0.02, 0.315, 0.013) | 0.2326 | 0.2326 | 3.1833 | 3.1832 |
| (0.012, 0.381, −0.048) | 0.2350 | 0.2350 | 3.1847 | 3.1847 |
| (0.051, 0.295, −0.088) | 0.2323 | 0.2323 | 3.1821 | 3.1821 |
| (−0.004, 0.341, −0.232) | 0.2334 | 0.2334 | 3.1834 | 3.1834 |
| (0.02, 0.315, −0.237) | 0.2331 | 0.2331 | 3.1828 | 3.1828 |
| (0.012, 0.381, −0.298) | 0.2351 | 0.2351 | 3.1844 | 3.1844 |
| (0.051, 0.295, −0.338) | 0.2324 | 0.2323 | 3.1816 | 3.1816 |
| (−0.004, −0.493, 0.018) | 0.2367 | 0.2367 | 3.1859 | 3.1859 |
| (0.02, 0.481, 0.013) | 0.2365 | 0.2365 | 3.1857 | 3.1858 |
| (0.012, −0.453, −0.048) | 0.2361 | 0.2361 | 3.1856 | 3.1856 |
| (0.051, 0.462, −0.088) | 0.2355 | 0.2355 | 3.1849 | 3.1849 |
| (−0.004, −0.493, 0.268) | 0.2365 | 0.2365 | 3.1859 | 3.1859 |
| (0.02, 0.481, 0.263) | 0.2363 | 0.2363 | 3.1858 | 3.1858 |
| (0.012, −0.453, 0.202) | 0.2362 | 0.2362 | 3.1855 | 3.1855 |
| (0.051, 0.462, 0.162) | 0.2355 | 0.2355 | 3.1850 | 3.1850 |
| (−0.004, −0.493, −0.482) | 0.2363 | 0.2363 | 3.1859 | 3.1859 |
| (0.02, 0.481, −0.487) | 0.2361 | 0.2361 | 3.1858 | 3.1857 |
| (0.012, −0.453, 0.452) | 0.2358 | 0.2358 | 3.1856 | 3.1855 |
| (0.051, 0.462, 0.412) | 0.2351 | 0.2351 | 3.1850 | 3.1850 |
| (0.371, 0.007, 0.268) | 0.1568 | 0.1568 | 3.1415 | 3.1416 |
| (0.395, −0.019, 0.263) | 0.1495 | 0.1494 | 3.1399 | 3.1399 |
| (0.387, 0.047, 0.202) | 0.1528 | 0.1528 | 3.1413 | 3.1413 |
| (0.426, −0.038, 0.162) | 0.1410 | 0.1410 | 3.1388 | 3.1388 |
| (0.371, 0.007, −0.482) | 0.1584 | 0.1584 | 3.1410 | 3.1410 |
| (0.395, −0.019, −0.487) | 0.1509 | 0.1508 | 3.1394 | 3.1394 |
| (0.387, 0.047, 0.452) | 0.1537 | 0.1537 | 3.1406 | 3.1406 |
| (0.426, −0.038, 0.412) | 0.1418 | 0.1417 | 3.1380 | 3.1381 |
| (0.496, 0.007, 0.018) | 0.1329 | 0.1328 | 3.1373 | 3.1373 |
| (−0.48, −0.019, 0.013) | 0.1336 | 0.1336 | 3.1375 | 3.1375 |
| (−0.488, 0.047, −0.048) | 0.1328 | 0.1328 | 3.1377 | 3.1377 |
| (−0.449, −0.038, −0.088) | 0.1376 | 0.1376 | 3.1384 | 3.1384 |
| (0.496, 0.007, 0.268) | 0.1330 | 0.1330 | 3.1368 | 3.1368 |
| (−0.48, −0.019, 0.263) | 0.1339 | 0.1339 | 3.1370 | 3.1370 |
| (−0.488, 0.047, 0.202) | 0.1332 | 0.1332 | 3.1374 | 3.1374 |
| (−0.449, −0.038, 0.162) | 0.1383 | 0.1383 | 3.1382 | 3.1382 |
| (0.496, 0.007, −0.482) | 0.1331 | 0.1331 | 3.1363 | 3.1363 |
| (−0.48, −0.019, −0.487) | 0.1338 | 0.1339 | 3.1365 | 3.1365 |
| (−0.488, 0.047, 0.452) | 0.1332 | 0.1333 | 3.1367 | 3.1367 |
| (−0.449, −0.038, 0.412) | 0.1383 | 0.1383 | 3.1375 | 3.1375 |

Over all the bands, weighted by how near each level is to its edge, the root mean square miss is 0.1 meV. The series doesn't overshoot the calculated edges.

### Valleys and band edges

A valley is a minimum of a band's distance from the gap. Minima with a barrier of under 15 meV between them count as one valley, which is placed at a point of symmetry if it holds one, and its depth is that of its lowest point. These lie within 0.3 eV of their edge. Copies are those that symmetry makes, less any that are joined in that way, and more copies or bands hold more carriers at the same energy.

| Carriers | k | Depth (eV) | Copies | Bands |
| --- | --- | --- | --- | --- |
| holes | (0, 0.5, 0) | 0.000 | 1 | 1 |
| holes | (0.5, 0, 0.5) | 0.299 | 1 | 1 |
| electrons | (0.5, 0, 0.5) | 0.000 | 1 | 1 |
| electrons | (0.5, 0, 0.5) | 0.288 | 1 | 1 |

The highest valence band is 0.11 eV wide among the calculated points, and the lowest conduction band 0.05 eV.

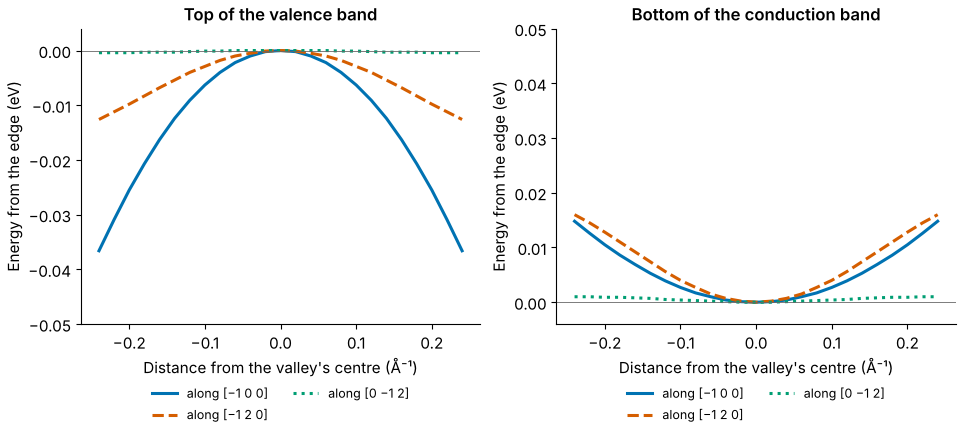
The interpolated bands of Be6Si2SeCl24 (S10) near each edge, in r²SCAN, along the three principal axes of that side's conductivity. Thick lines are the band at the edge, and thin ones any of the next three that come into view. The two panels have their own scales.

The band at the holes' edge, in eV from that edge, through k = (0, 0.5, 0):

| Distance (Å⁻¹) | Along [−1 0 0] | Along [−1 2 0] | Along [0 −1 2] |
| --- | --- | --- | --- |
| −0.24 | −0.0366 | −0.0126 | −0.0004 |
| −0.22 | −0.0309 | −0.0112 | −0.0004 |
| −0.20 | −0.0255 | −0.0098 | −0.0004 |
| −0.18 | −0.0207 | −0.0083 | −0.0003 |
| −0.16 | −0.0163 | −0.0068 | −0.0003 |
| −0.14 | −0.0124 | −0.0054 | −0.0003 |
| −0.12 | −0.0091 | −0.0040 | −0.0002 |
| −0.10 | −0.0063 | −0.0029 | −0.0001 |
| −0.08 | −0.0040 | −0.0018 | −0.0001 |
| −0.06 | −0.0022 | −0.0010 | 0.0000 |
| −0.04 | −0.0010 | −0.0005 | 0.0000 |
| −0.02 | −0.0002 | −0.0001 | 0.0000 |
| 0.00 | 0.0000 | 0.0000 | 0.0000 |
| 0.02 | −0.0002 | −0.0001 | 0.0000 |
| 0.04 | −0.0010 | −0.0005 | 0.0000 |
| 0.06 | −0.0022 | −0.0010 | 0.0000 |
| 0.08 | −0.0040 | −0.0018 | −0.0001 |
| 0.10 | −0.0063 | −0.0029 | −0.0001 |
| 0.12 | −0.0091 | −0.0040 | −0.0002 |
| 0.14 | −0.0124 | −0.0054 | −0.0003 |
| 0.16 | −0.0163 | −0.0068 | −0.0003 |
| 0.18 | −0.0207 | −0.0083 | −0.0003 |
| 0.20 | −0.0255 | −0.0098 | −0.0004 |
| 0.22 | −0.0309 | −0.0112 | −0.0004 |
| 0.24 | −0.0366 | −0.0126 | −0.0004 |

Its rise is its mean move away from the gap at ±0.04 Å⁻¹, and a parabola has m/mₑ = 3.81 eV Å² × k² over that rise. These masses are the fitted series' at this one point, and the next section's average over all the warm carriers.

| Along | Rise (meV) | Mass (mₑ) |
| --- | --- | --- |
| [−1 0 0] | 1.00 | 6.1 |
| [−1 2 0] | 0.50 | 12 |
| [0 −1 2] | 0.00 | flat |

The band at the electrons' edge, in eV from that edge, through k = (0.5, 0, 0.5):

| Distance (Å⁻¹) | Along [−1 0 0] | Along [−1 2 0] | Along [0 −1 2] |
| --- | --- | --- | --- |
| −0.24 | 0.0148 | 0.0160 | 0.0010 |
| −0.22 | 0.0126 | 0.0145 | 0.0010 |
| −0.20 | 0.0105 | 0.0128 | 0.0009 |
| −0.18 | 0.0086 | 0.0110 | 0.0009 |
| −0.16 | 0.0069 | 0.0092 | 0.0008 |
| −0.14 | 0.0053 | 0.0074 | 0.0007 |
| −0.12 | 0.0039 | 0.0056 | 0.0005 |
| −0.10 | 0.0027 | 0.0040 | 0.0004 |
| −0.08 | 0.0017 | 0.0027 | 0.0003 |
| −0.06 | 0.0010 | 0.0015 | 0.0002 |
| −0.04 | 0.0004 | 0.0007 | 0.0001 |
| −0.02 | 0.0001 | 0.0002 | 0.0000 |
| 0.00 | 0.0000 | 0.0000 | 0.0000 |
| 0.02 | 0.0001 | 0.0002 | 0.0000 |
| 0.04 | 0.0004 | 0.0007 | 0.0001 |
| 0.06 | 0.0010 | 0.0015 | 0.0002 |
| 0.08 | 0.0017 | 0.0027 | 0.0003 |
| 0.10 | 0.0027 | 0.0040 | 0.0004 |
| 0.12 | 0.0039 | 0.0056 | 0.0005 |
| 0.14 | 0.0053 | 0.0074 | 0.0007 |
| 0.16 | 0.0069 | 0.0092 | 0.0008 |
| 0.18 | 0.0086 | 0.0110 | 0.0009 |
| 0.20 | 0.0105 | 0.0128 | 0.0009 |
| 0.22 | 0.0126 | 0.0145 | 0.0010 |
| 0.24 | 0.0148 | 0.0160 | 0.0010 |

Its rises and masses are found in the same way.

| Along | Rise (meV) | Mass (mₑ) |
| --- | --- | --- |
| [−1 0 0] | 0.40 | 15 |
| [−1 2 0] | 0.70 | 8.7 |
| [0 −1 2] | 0.10 | flat |

### Effective masses

The mass that counts for conduction averages over every valley and band that the carriers occupy. With one time τ between collisions, σ = ne²τ/m, so the calculated σ/τ and n give the tensor 1/m without any knowledge of τ.

For holes at 300 K, BoltzTraP2 returned these densities and conductivities, with σ/τ in 10¹⁶ S/(m s):

| Fermi level into the band (eV) | Holes per cm³ | xx | xy | xz | yy | yz | zz |
| --- | --- | --- | --- | --- | --- | --- | --- |
| −0.280 | 1.47×10¹⁶ | 0.0053 | 0.0003 | 0.0000 | 0.0005 | 0.0000 | 0.0000 |
| −0.260 | 3.18×10¹⁶ | 0.0115 | 0.0007 | 0.0000 | 0.0011 | 0.0000 | 0.0000 |
| −0.240 | 6.90×10¹⁶ | 0.0249 | 0.0015 | 0.0000 | 0.0024 | 0.0000 | 0.0001 |
| −0.220 | 1.50×10¹⁷ | 0.0540 | 0.0033 | 0.0000 | 0.0052 | −0.0001 | 0.0002 |
| −0.200 | 3.24×10¹⁷ | 0.1171 | 0.0073 | 0.0001 | 0.0113 | −0.0001 | 0.0004 |
| −0.180 | 7.03×10¹⁷ | 0.2538 | 0.0157 | 0.0002 | 0.0244 | −0.0002 | 0.0009 |
| −0.160 | 1.52×10¹⁸ | 0.5498 | 0.0340 | 0.0003 | 0.0528 | −0.0005 | 0.0019 |
| −0.140 | 3.29×10¹⁸ | 1.1900 | 0.0735 | 0.0007 | 0.1142 | −0.0011 | 0.0041 |
| −0.120 | 7.12×10¹⁸ | 2.5711 | 0.1585 | 0.0016 | 0.2461 | −0.0025 | 0.0088 |
| −0.100 | 1.53×10¹⁹ | 5.5341 | 0.3390 | 0.0034 | 0.5265 | −0.0053 | 0.0190 |
| −0.080 | 3.28×10¹⁹ | 11.8165 | 0.7148 | 0.0073 | 1.1098 | −0.0112 | 0.0403 |
| −0.060 | 6.91×10¹⁹ | 24.8123 | 1.4616 | 0.0159 | 2.2684 | −0.0232 | 0.0834 |

Between those rows, the 1.0×10¹⁷ holes per cm³ of a net doping of 10¹⁷ have this σ/τ, in the same unit:

```
    0.036132     0.002238     0.000022
    0.002238     0.003476    -0.000035
    0.000022    -0.000035     0.000125
```

Dividing by ne²/mₑ = 0.2818, also in that unit, gives 1/m in 1/mₑ:

```
    0.12822     0.00794     0.00008
    0.00794     0.01233    -0.00012
    0.00008    -0.00012     0.00044
```

Its principal masses are 7.8 along [1 0 0], over 30 along [−1 2 0] and over 30 along [0 −1 2]. The conductivity mass of grains side by side is their harmonic mean, 21.3 mₑ. The Fermi level lies 0.230 eV from the edge, inside the gap, where one parabolic band of free electrons would hold 3.38×10¹⁵ per cm³. The density-of-states mass is therefore (1.00×10¹⁷/3.38×10¹⁵)^(2/3) = 9.57 mₑ.

With four different tenths of the k-points left out of the fit, though never the two at the edges, the conductivity mass is 21.27, 21.28, 21.29 and 21.28. Its largest change, 0.014 mₑ, is taken as the error from the sampling.

For electrons at 300 K, BoltzTraP2 returned these densities and conductivities, with σ/τ in 10¹⁶ S/(m s):

| Fermi level into the band (eV) | Electrons per cm³ | xx | xy | xz | yy | yz | zz |
| --- | --- | --- | --- | --- | --- | --- | --- |
| −0.290 | 1.38×10¹⁶ | 0.0011 | 0.0000 | 0.0000 | 0.0006 | 0.0000 | 0.0000 |
| −0.270 | 3.00×10¹⁶ | 0.0023 | 0.0001 | 0.0000 | 0.0013 | 0.0000 | 0.0000 |
| −0.250 | 6.51×10¹⁶ | 0.0049 | 0.0002 | 0.0000 | 0.0029 | 0.0000 | 0.0000 |
| −0.230 | 1.41×10¹⁷ | 0.0107 | 0.0004 | 0.0000 | 0.0063 | 0.0000 | 0.0001 |
| −0.210 | 3.06×10¹⁷ | 0.0232 | 0.0008 | 0.0000 | 0.0136 | 0.0000 | 0.0001 |
| −0.190 | 6.62×10¹⁷ | 0.0502 | 0.0018 | 0.0001 | 0.0294 | 0.0000 | 0.0002 |
| −0.170 | 1.44×10¹⁸ | 0.1088 | 0.0039 | 0.0002 | 0.0637 | 0.0001 | 0.0005 |
| −0.150 | 3.11×10¹⁸ | 0.2355 | 0.0085 | 0.0005 | 0.1378 | 0.0002 | 0.0012 |
| −0.130 | 6.73×10¹⁸ | 0.5089 | 0.0184 | 0.0010 | 0.2975 | 0.0005 | 0.0025 |
| −0.110 | 1.45×10¹⁹ | 1.0956 | 0.0397 | 0.0021 | 0.6394 | 0.0010 | 0.0054 |
| −0.090 | 3.12×10¹⁹ | 2.3407 | 0.0848 | 0.0045 | 1.3609 | 0.0021 | 0.0115 |
| −0.070 | 6.64×10¹⁹ | 4.9191 | 0.1783 | 0.0094 | 2.8380 | 0.0044 | 0.0240 |

Between those rows, the 1.0×10¹⁷ electrons per cm³ of a net doping of 10¹⁷ have this σ/τ, in the same unit:

```
    0.007583     0.000274     0.000015
    0.000274     0.004439     0.000007
    0.000015     0.000007     0.000037
```

Dividing by ne²/mₑ = 0.2818, also in that unit, gives 1/m in 1/mₑ:

```
    0.02691     0.00097     0.00005
    0.00097     0.01575     0.00002
    0.00005     0.00002     0.00013
```

Its principal masses are over 30 along [1 0 0], over 30 along [−1 2 0] and over 30 along [0 −1 2]. The conductivity mass of grains side by side is their harmonic mean, 70.1 mₑ, which says only that the band is flat and its carriers are localised. The Fermi level lies 0.239 eV from the edge, inside the gap, where one parabolic band of free electrons would hold 2.43×10¹⁵ per cm³. The density-of-states mass is therefore (1.00×10¹⁷/2.43×10¹⁵)^(2/3) = 11.9 mₑ.

With four different tenths of the k-points left out of the fit, though never the two at the edges, the conductivity mass is 70.10, 70.11, 70.11 and 70.13. Its largest change, 0.036 mₑ, is taken as the error from the sampling. BoltzTraP2's four fits and sums, for both carriers, took 16 s on 4 CPUs (AMD EPYC).

Hotter carriers reach further from the edge, where a band is no longer a parabola and other valleys begin:

| Carriers | T (K) | Lightest | Middle | Heaviest | Conductivity mass | Density-of-states mass |
| --- | --- | --- | --- | --- | --- | --- |
| holes | 300 | 7.77 | over 30 | over 30 | 21.3 | 9.57 |
| holes | 600 | 10.9 | over 30 | over 30 | over 30 | 6.53 |
| holes | 900 | 14.4 | over 30 | over 30 | over 30 | 5.10 |
| electrons | 300 | over 30 | over 30 | over 30 | over 30 | 11.9 |
| electrons | 600 | over 30 | over 30 | over 30 | over 30 | 7.82 |
| electrons | 900 | over 30 | over 30 | over 30 | over 30 | 5.84 |

### The undoped crystal

A band holds carriers as N = 2(m kT/2πħ²)^(3/2) levels at its edge would, with m the density-of-states mass above. Heat then excites nᵢ = √(N_c N_v) exp(−E_g/2kT) of each kind. The gap is 2.900 + 2.544 = 5.444 eV, with the correction from the dielectric-dependent hybrid of r²SCAN, and is kept at its value for atoms at rest. Hybrids differ in how much exact exchange they mix in, and so in the gap. In the calculation of this polymorph's optics, HSE06 widens it by 3.715 − 2.898 = 0.817 eV. That would multiply nᵢ at 300 K by exp((2.544 − 0.817) eV/2kT), which is about 3.2×10¹⁴, and shows how uncertain nᵢ is.

| T (K) | N_c (per cm³) | N_v (per cm³) | E_g/2kT | nᵢ (per cm³) | Fermi level above the valence top (eV) |
| --- | --- | --- | --- | --- | --- |
| 300 | 1.03×10²¹ | 7.43×10²⁰ | 105.28 | 1.65×10⁻²⁵ | 2.718 |
| 600 | 1.55×10²¹ | 1.18×10²¹ | 52.64 | 0.0186 | 2.715 |
| 900 | 1.84×10²¹ | 1.50×10²¹ | 35.09 | 9.53×10⁵ | 2.714 |

### Limits

A mass's error bar is its largest change when a tenth of the k-points is left out of the fit. That covers the sampling alone, and not the functional or the model. Spin–orbit coupling is left out of S10, though heavy elements make up much of a band edge in the run that relaxed the cell, so that side's mass is uncertain. No Boltzmann mobility is given for holes. The holes' conductivity mass is over 3 electron masses, so they would go only about an atomic spacing between collisions, and band transport doesn't describe them. No Boltzmann mobility is given for electrons. The electrons' conductivity mass is over 3 electron masses, so they would go only about an atomic spacing between collisions, and band transport doesn't describe them. Whether the crystal can be doped is a question for its defects.

## Thermoelectric transport in Be6Si2SeCl24 (S10)

The bands are VASP's, in r²SCAN, with a Hubbard U where the polymorph has one.

The values are those of state S10, which stands for the polymorph. The bands, and any rates of scattering, are those of the calculation of the carriers.

### From the bands alone

The Seebeck coefficient S is the mean entropy that a carrier takes with it, over its charge. It depends on how the time between collisions changes with energy, and not on its size, so with few carriers, all of one kind, the bands nearly settle it. Rigid bands are filled to each doping. Two simple models show how much it hangs on the scattering: one time for all carriers, and a rate in proportion to the density of states, as sound waves give. σ/τ is the conductivity for each second of that one time. A mean S is tr(σS)/tr σ, in which each direction counts by its conductivity, so off-diagonal terms can put it outside the three entries shown. The second model's rate can turn the sign of S, which is that model's doing and no prediction. Where heat excites about as many carriers as the doping gives, electrons and holes cancel in S, which then hangs on the gap and on the ratio of their times.

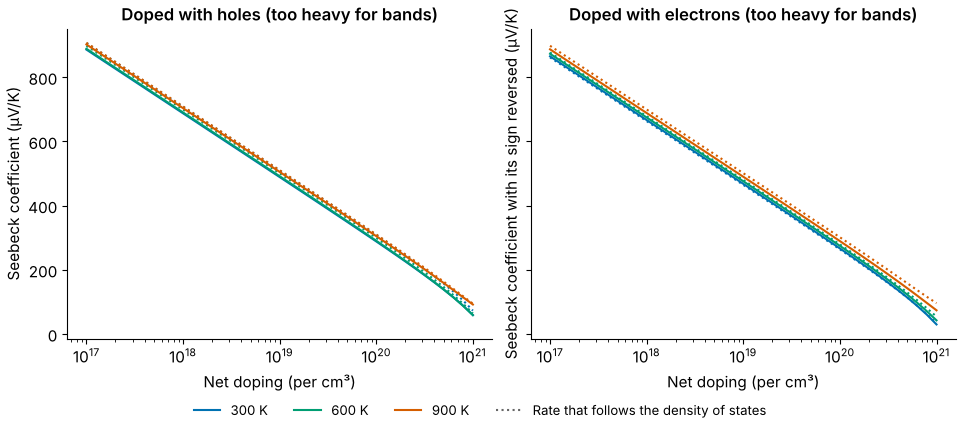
The Seebeck coefficient of Be6Si2SeCl24 (S10) from its bands alone, for grains side by side. Solid lines give every carrier the same time between collisions, and dotted ones a rate of scattering in proportion to the density of states. Where the carriers are too heavy for bands, the values are only formal.

With holes, which are too heavy for band transport, so that these are formal values, BoltzTraP2's sums give the following, with S in μV/K:

| T (K) | Net doping per cm³ | Fermi level into the band (eV) | S xx | S yy | S zz | Mean S | Mean S in the second model | σ/τ (S/(m s)) |
| --- | --- | --- | --- | --- | --- | --- | --- | --- |
| 300 | 10¹⁷ | −0.230 | +895 | +821 | +849 | +886 | +907 | 1.32×10¹⁴ |
| 300 | 3×10¹⁷ | −0.202 | +801 | +727 | +754 | +792 | +812 | 3.97×10¹⁴ |
| 300 | 10¹⁸ | −0.171 | +697 | +623 | +650 | +688 | +708 | 1.32×10¹⁵ |
| 300 | 3×10¹⁸ | −0.142 | +602 | +528 | +555 | +593 | +613 | 3.97×10¹⁵ |
| 300 | 10¹⁹ | −0.111 | +498 | +424 | +451 | +489 | +509 | 1.32×10¹⁶ |
| 300 | 3×10¹⁹ | −0.082 | +403 | +329 | +356 | +394 | +414 | 3.95×10¹⁶ |
| 300 | 10²⁰ | −0.050 | +297 | +222 | +249 | +289 | +309 | 1.30×10¹⁷ |
| 300 | 3×10²⁰ | −0.017 | +196 | +118 | +146 | +188 | +208 | 3.77×10¹⁷ |
| 300 | 10²¹ | +0.033 | +64 | −25 | +8 | +59 | +73 | 1.05×10¹⁸ |
| 600 | 10¹⁷ | −0.485 | +893 | +844 | +868 | +889 | +898 | 9.18×10¹³ |
| 600 | 3×10¹⁷ | −0.428 | +798 | +749 | +774 | +794 | +803 | 2.75×10¹⁴ |
| 600 | 10¹⁸ | −0.366 | +694 | +646 | +670 | +690 | +699 | 9.18×10¹⁴ |
| 600 | 3×10¹⁸ | −0.309 | +600 | +551 | +575 | +596 | +605 | 2.75×10¹⁵ |
| 600 | 10¹⁹ | −0.247 | +496 | +447 | +471 | +492 | +501 | 9.16×10¹⁵ |
| 600 | 3×10¹⁹ | −0.189 | +400 | +351 | +376 | +396 | +405 | 2.73×10¹⁶ |
| 600 | 10²⁰ | −0.125 | +294 | +245 | +270 | +291 | +299 | 8.96×10¹⁶ |
| 600 | 3×10²⁰ | −0.062 | +193 | +143 | +171 | +190 | +198 | 2.55×10¹⁷ |
| 600 | 10²¹ | +0.025 | +62 | +11 | +53 | +59 | +65 | 6.55×10¹⁷ |
| 900 | 10¹⁷ | −0.746 | +905 | +868 | +916 | +902 | +908 | 6.87×10¹³ |
| 900 | 3×10¹⁷ | −0.661 | +810 | +773 | +821 | +808 | +813 | 2.06×10¹⁴ |
| 900 | 10¹⁸ | −0.567 | +706 | +670 | +717 | +704 | +709 | 6.87×10¹⁴ |
| 900 | 3×10¹⁸ | −0.482 | +612 | +575 | +623 | +609 | +615 | 2.06×10¹⁵ |
| 900 | 10¹⁹ | −0.388 | +508 | +471 | +519 | +505 | +511 | 6.85×10¹⁵ |
| 900 | 3×10¹⁹ | −0.303 | +413 | +376 | +424 | +410 | +416 | 2.05×10¹⁶ |
| 900 | 10²⁰ | −0.207 | +308 | +271 | +321 | +305 | +310 | 6.69×10¹⁶ |
| 900 | 3×10²⁰ | −0.114 | +209 | +173 | +229 | +207 | +211 | 1.90×10¹⁷ |
| 900 | 10²¹ | +0.009 | +94 | +64 | +148 | +92 | +95 | 4.94×10¹⁷ |

With four different tenths of the k-points left out of the fit, the mean S at 300 K and 10¹⁹ holes per cm³ is +489.2, +489.2, +489.3 and +489.2.

With electrons, which are too heavy for band transport, so that these are formal values, BoltzTraP2's sums give the following, with S in μV/K:

| T (K) | Net doping per cm³ | Fermi level into the band (eV) | S xx | S yy | S zz | Mean S | Mean S in the second model | σ/τ (S/(m s)) |
| --- | --- | --- | --- | --- | --- | --- | --- | --- |
| 300 | 10¹⁷ | −0.239 | −873 | −852 | −864 | −865 | −862 | 4.02×10¹³ |
| 300 | 3×10¹⁷ | −0.210 | −778 | −758 | −769 | −771 | −767 | 1.21×10¹⁴ |
| 300 | 10¹⁸ | −0.179 | −674 | −654 | −666 | −667 | −663 | 4.02×10¹⁴ |
| 300 | 3×10¹⁸ | −0.151 | −580 | −559 | −571 | −572 | −569 | 1.20×10¹⁵ |
| 300 | 10¹⁹ | −0.120 | −476 | −455 | −467 | −468 | −465 | 4.00×10¹⁵ |
| 300 | 3×10¹⁹ | −0.091 | −380 | −360 | −372 | −373 | −370 | 1.19×10¹⁶ |
| 300 | 10²⁰ | −0.059 | −274 | −254 | −266 | −267 | −264 | 3.85×10¹⁶ |
| 300 | 3×10²⁰ | −0.028 | −172 | −152 | −166 | −165 | −164 | 1.05×10¹⁷ |
| 300 | 10²¹ | +0.016 | −36 | −17 | −34 | −30 | −34 | 2.32×10¹⁷ |
| 600 | 10¹⁷ | −0.499 | −878 | −863 | −874 | −873 | −877 | 2.05×10¹³ |
| 600 | 3×10¹⁷ | −0.442 | −784 | −769 | −779 | −779 | −783 | 6.15×10¹³ |
| 600 | 10¹⁸ | −0.380 | −680 | −665 | −675 | −675 | −679 | 2.05×10¹⁴ |
| 600 | 3×10¹⁸ | −0.323 | −585 | −570 | −581 | −580 | −584 | 6.14×10¹⁴ |
| 600 | 10¹⁹ | −0.261 | −481 | −466 | −477 | −476 | −480 | 2.04×10¹⁵ |
| 600 | 3×10¹⁹ | −0.203 | −386 | −371 | −381 | −381 | −385 | 6.07×10¹⁵ |
| 600 | 10²⁰ | −0.140 | −280 | −265 | −276 | −275 | −279 | 1.96×10¹⁶ |
| 600 | 3×10²⁰ | −0.078 | −179 | −163 | −174 | −174 | −179 | 5.39×10¹⁶ |
| 600 | 10²¹ | +0.005 | −50 | −27 | −44 | −43 | −54 | 1.22×10¹⁷ |
| 900 | 10¹⁷ | −0.762 | −896 | −869 | −886 | −887 | −898 | 1.39×10¹³ |
| 900 | 3×10¹⁷ | −0.676 | −801 | −774 | −792 | −792 | −804 | 4.18×10¹³ |
| 900 | 10¹⁸ | −0.583 | −697 | −670 | −688 | −689 | −700 | 1.39×10¹⁴ |
| 900 | 3×10¹⁸ | −0.498 | −603 | −575 | −593 | −594 | −605 | 4.18×10¹⁴ |
| 900 | 10¹⁹ | −0.404 | −499 | −471 | −489 | −490 | −501 | 1.39×10¹⁵ |
| 900 | 3×10¹⁹ | −0.318 | −404 | −376 | −394 | −395 | −406 | 4.13×10¹⁵ |
| 900 | 10²⁰ | −0.223 | −299 | −270 | −289 | −290 | −302 | 1.34×10¹⁶ |
| 900 | 3×10²⁰ | −0.131 | −201 | −168 | −189 | −191 | −204 | 3.71×10¹⁶ |
| 900 | 10²¹ | −0.009 | −90 | −35 | −71 | −74 | −96 | 8.94×10¹⁶ |

With four different tenths of the k-points left out of the fit, the mean S at 300 K and 10¹⁹ electrons per cm³ is −468.1, −468.1, −468.2 and −468.2.

### Limits

The error bar on a Seebeck coefficient from the bands alone is its largest change when a tenth of the k-points is left out of the fit. That covers the sampling alone, and not the functional or the model. Spin–orbit coupling is left out of S10, though heavy elements make up much of a band edge in the run that relaxed the cell, so that side's mass is uncertain. No power factor is given for holes. The holes' conductivity mass is over 3 electron masses, so they would go only about an atomic spacing between collisions, and band transport doesn't describe them. No power factor is given for electrons. The electrons' conductivity mass is over 3 electron masses, so they would go only about an atomic spacing between collisions, and band transport doesn't describe them. The holes are so heavy that they may hop, and the Seebeck coefficient of a band then doesn't apply. The electrons are so heavy that they may hop, and the Seebeck coefficient of a band then doesn't apply. The bands are taken as rigid, and as they are at 0 K. Whether the crystal can be doped so far, or survives these temperatures, isn't decided here.
